# Simulated properties of K2Na2Ca10Ag3HgCl28, polymorph F1 (part 1 of 4)

The nominal charges in K2Na2Ca10Ag3HgCl28 are K +1, Na +1, Ca +2, Ag +1, Hg +1 and Cl -1. A structure search gave the polymorphs and their orderings their names. “The learned potential” is the interatomic potential of that search. PET-MAD and PET-OMat are open learned potentials, and are named wherever they're used. These logs supplement a report on the compound, whose other calculations supply the inputs that aren't derived here.

F1-1, one ordering of polymorph F1, as relaxed in r²SCAN+rVV10 with no U, in fractional coordinates:
P1; a 8.747, b 11.835, c 12.112, α 106.6, β 95.2, γ 99.7
K 0.190 0.262 0.014
K 0.692 0.756 0.013
Na 0.676 0.021 0.391
Na 0.433 0.001 0.994
Ca 0.896 0.753 0.377
Ca 0.458 0.380 0.803
Ca 0.255 0.013 0.604
Ca 0.226 0.634 0.786
Ca 0.796 0.263 0.229
Ca 0.392 0.252 0.375
Ca 0.959 0.884 0.807
Ca 0.757 0.515 0.607
Ca 0.723 0.131 0.783
Ca 0.299 0.764 0.226
Ag 0.178 0.523 0.396
Ag 0.534 0.506 0.234
Ag 0.031 0.009 0.227
Hg 0.925 0.501 0.012
Cl 0.517 0.587 0.747
Cl 0.597 0.496 0.023
Cl 0.427 0.160 0.839
Cl 0.234 0.523 0.185
Cl 0.841 0.255 0.009
Cl 0.209 0.774 0.442
Cl 0.353 0.009 0.310
Cl 0.245 0.854 0.744
Cl 0.983 0.996 0.443
Cl 0.818 0.745 0.585
Cl 0.062 0.502 0.577
Cl 0.483 0.244 0.163
Cl 0.183 0.433 0.856
Cl 0.607 0.766 0.287
Cl 0.016 0.089 0.746
Cl 0.116 0.001 0.021
Cl 0.928 0.662 0.835
Cl 0.726 0.022 0.173
Cl 0.349 0.768 0.010
Cl 0.707 0.272 0.442
Cl 0.847 0.509 0.302
Cl 0.743 0.351 0.742
Cl 0.485 0.496 0.446
Cl 0.316 0.243 0.584
Cl 0.558 0.999 0.580
Cl 0.989 0.759 0.168
Cl 0.679 0.933 0.859
Cl 0.103 0.262 0.286
K has 8 Cl at 3.02–3.45 Å; Na has 6 or 7 Cl at 2.65–3.17 Å; Ca has 6 or 7 Cl at 2.64–2.99 Å; Ag has 6 Cl at 2.56–2.97 Å; Hg has 7 Cl at 2.87–3.34 Å.
By those neighbours, no two K share an anion; the Na polyhedra share corners with one another and form isolated groups; the Ca polyhedra share corners and edges with one another and form a three-dimensional network; the Ag polyhedra share corners and edges with one another and form chains; no two Hg share an anion. All the bonds between cations and anions together form a three-dimensional network.

A calculation below may use another cell or other axes, or relax the structure again.

## Charges and bonding of K2Na2Ca10Ag3HgCl28 in polymorph F1

Values are for ordering F1-1 (P1) alone. It stands for 100% of this polymorph's weight at 300 K, which includes any orderings that have no DFT of their own.

Bader's analysis divides space at the surfaces across which the electron density has no gradient, so that each nucleus has a basin. The basins were found in the density of all electrons, rebuilt from the projector-augmented waves, with the weights of Yu and Trinkle in critic2. The smooth valence density was then added up in them, since a grid can't resolve the cusps at the nuclei.

The cell has 46 atoms, and these vectors in Å, which fix the axes x, y and z and all fractional coordinates: a₁ = (8.7470, -0.0071, 0.0124); a₂ = (-1.9801, 11.6678, 0.0050); a₃ = (-1.1080, -3.6928, 11.4816). The density is that of r²SCAN+rVV10 in VASP at 600 eV, on a 2×2×2 mesh of k-points, and is tabulated on a grid of 150×200×216 points. No Hubbard U is added. The spins are parallel, as in the relaxation, which need not be the lowest order.

```
       N       E                     dE             d eps       ncg     rms          rms(c)
DAV:   1     0.706135998263E+04    0.70614E+04   -0.19152E+05  8552   0.175E+03
DAV:   2     0.786782685580E+03   -0.62746E+04   -0.60840E+04 11232   0.801E+02
DAV:   3    -0.505233069162E+03   -0.12920E+04   -0.12472E+04 13344   0.383E+02
DAV:   4    -0.653316359174E+03   -0.14808E+03   -0.14351E+03 13064   0.151E+02
DAV:   5    -0.668702261798E+03   -0.15386E+02   -0.15042E+02 13592   0.438E+01
DAV:   6    -0.670871998870E+03   -0.21697E+01   -0.21235E+01 13280   0.143E+01    0.406E+01
DAV:   7    -0.518731796738E+03    0.15214E+03   -0.77586E+01 10968   0.377E+01    0.276E+01
DAV:   8    -0.512951976490E+03    0.57798E+01   -0.16414E+01 14336   0.140E+01    0.249E+01
DAV:   9    -0.510087608345E+03    0.28644E+01   -0.14809E+01 12800   0.118E+01    0.170E+01
DAV:  10    -0.510656929450E+03   -0.56932E+00   -0.39069E+00 12600   0.830E+00    0.593E+00
DAV:  11    -0.510532883631E+03    0.12405E+00   -0.70643E-01 14024   0.447E+00    0.213E+00
DAV:  12    -0.510540283308E+03   -0.73997E-02   -0.15411E-01 12704   0.132E+00    0.120E+00
DAV:  13    -0.510539065553E+03    0.12178E-02   -0.24037E-02 12832   0.114E+00    0.637E-01
DAV:  14    -0.510537583854E+03    0.14817E-02   -0.13371E-02 12016   0.482E-01    0.302E-01
DAV:  15    -0.510536330922E+03    0.12529E-02   -0.49199E-03 12808   0.440E-01    0.166E-01
DAV:  16    -0.510535598751E+03    0.73217E-03   -0.34317E-03 12600   0.193E-01    0.128E-01
DAV:  17    -0.510535362175E+03    0.23658E-03   -0.17266E-03 13424   0.186E-01    0.801E-02
DAV:  18    -0.510535209819E+03    0.15236E-03   -0.23573E-04 11704   0.751E-02    0.543E-02
DAV:  19    -0.510535154908E+03    0.54911E-04   -0.19169E-04 10824   0.556E-02    0.314E-02
DAV:  20    -0.510535138939E+03    0.15968E-04   -0.12645E-04 10368   0.472E-02    0.223E-02
DAV:  21    -0.510535143997E+03   -0.50576E-05   -0.53565E-05  8368   0.290E-02
   1 F= -.51053514E+03 E0= -.51053514E+03  d E =-.116302E-28  mag=     0.9989
```

This is critic2's table, with the atoms in order of atomic number. Volumes are in bohr³, each of 0.14818 Å³. The last column has the valence electrons in each basin, and the columns cp, ncp and mult, which label the sites, aren't used. Nor are Pop and Lap, the sums of the whole density and its Laplacian, which the cusps spoil.

```
* Integrated atomic properties
# Integrable properties 1 to 4
# Id   cp   ncp   Name  Z   mult     Volume            Pop             Lap          electrons
  1    1    1      Na   11  --   6.20932813E+01  1.00410979E+01 -4.77562935E-01  6.12522511E+00
  2    2    2      Na   11  --   6.78260861E+01  1.01744789E+01 -1.43164831E+00  6.10469925E+00
  3    3    3      Cl   17  --   2.27934492E+02  1.74579346E+01  1.69159276E+00  7.80800921E+00
  4    4    4      Cl   17  --   2.02898542E+02  1.76248399E+01 -1.83740977E+00  7.68749555E+00
  5    5    5      Cl   17  --   2.07968032E+02  1.83339306E+01  1.81260760E+00  7.81879444E+00
  6    6    6      Cl   17  --   1.88631804E+02  1.76483517E+01 -1.20591784E+00  7.68703496E+00
  7    7    7      Cl   17  --   2.07915280E+02  1.87650830E+01 -1.02663565E+00  7.74167141E+00
  8    8    8      Cl   17  --   2.10443743E+02  1.74938524E+01 -6.84369913E-01  7.77787864E+00
  9    9    9      Cl   17  --   2.07647961E+02  1.85755723E+01  7.92037366E-01  7.79849790E+00
  10   10   10     Cl   17  --   2.23820149E+02  1.80217265E+01  1.34146692E+00  7.81243140E+00
  11   11   11     Cl   17  --   2.22156277E+02  1.74656779E+01  4.29706286E+00  7.77379097E+00
  12   12   12     Cl   17  --   2.34216096E+02  1.76693162E+01  6.31487100E-01  7.80249783E+00
  13   13   13     Cl   17  --   2.25447880E+02  1.74826535E+01 -8.22401424E-02  7.73869548E+00
  14   14   14     Cl   17  --   2.04196200E+02  1.76124127E+01 -8.35502550E-01  7.79345206E+00
  15   15   15     Cl   17  --   2.22562419E+02  1.75127797E+01  2.11488098E+00  7.77212803E+00
  16   16   16     Cl   17  --   2.18753072E+02  1.84878967E+01 -1.62985688E+00  7.79386054E+00
  17   17   17     Cl   17  --   2.28923580E+02  1.76259913E+01  1.02181785E+00  7.80873096E+00
  18   18   18     Cl   17  --   2.15901798E+02  1.75531085E+01  2.19607731E+00  7.77025352E+00
  19   19   19     Cl   17  --   2.00369461E+02  1.78621853E+01  8.04578127E-01  7.79296341E+00
  20   20   20     Cl   17  --   2.10319685E+02  1.75895085E+01  7.08931276E-01  7.78395953E+00
  21   21   21     Cl   17  --   2.23709290E+02  1.75452111E+01  1.54898682E+00  7.81636546E+00
  22   22   22     Cl   17  --   2.26152482E+02  1.76051184E+01  2.72882972E-02  7.81445171E+00
  23   23   23     Cl   17  --   1.94893339E+02  1.77363400E+01 -4.18496487E-01  7.76021074E+00
  24   24   24     Cl   17  --   2.20193381E+02  1.75263978E+01  1.24724232E+00  7.79226171E+00
  25   25   25     Cl   17  --   2.06343555E+02  1.77193467E+01  7.88980859E-01  7.72828472E+00
  26   26   26     Cl   17  --   2.32908942E+02  1.75353585E+01 -1.47138271E-01  7.80132460E+00
  27   27   27     Cl   17  --   2.40543598E+02  1.76062238E+01 -1.02486427E-01  7.80528493E+00
  28   28   28     Cl   17  --   1.90591259E+02  1.75525312E+01  1.53162743E+00  7.73595265E+00
  29   29   29     Cl   17  --   2.30245381E+02  1.76520294E+01  1.20248007E+00  7.81225801E+00
  30   30   30     Cl   17  --   2.07501954E+02  1.74426889E+01 -4.94279555E-02  7.75745624E+00
  31   31   31     K    19  --   1.33031206E+02  1.78040329E+01  6.21425518E-01  8.14492700E+00
  32   32   32     K    19  --   1.33030141E+02  1.79192309E+01  1.67233563E+00  8.14508042E+00
  33   33   33     Ca   20  --   8.78540913E+01  1.78786733E+01  2.70586841E-01  8.41076924E+00
  34   34   34     Ca   20  --   8.70870612E+01  1.80938276E+01 -6.11485041E-01  8.42504893E+00
  35   35   35     Ca   20  --   9.25876523E+01  1.79170666E+01 -3.01904985E-01  8.37473703E+00
  36   36   36     Ca   20  --   9.03801216E+01  1.98874652E+01 -5.24214763E+00  8.39932317E+00
  37   37   37     Ca   20  --   8.78995878E+01  1.79061433E+01  3.51036335E-01  8.40725253E+00
  38   38   38     Ca   20  --   8.77951799E+01  1.83033208E+01  6.75017059E-01  8.40968935E+00
  39   39   39     Ca   20  --   8.75288677E+01  1.89095768E+01 -2.18617820E+00  8.42217519E+00
  40   40   40     Ca   20  --   9.28550556E+01  1.83131635E+01 -3.33321026E-01  8.37395264E+00
  41   41   41     Ca   20  --   8.98567748E+01  1.82983400E+01 -2.13291321E+00  8.40490237E+00
  42   42   42     Ca   20  --   8.88534120E+01  1.97298261E+01 -1.93674046E+00  8.40091943E+00
  43   43   43     Ag   47  --   1.39064151E+02  4.48677771E+01 -2.07285891E-02  1.83905016E+01
  44   44   44     Ag   47  --   1.32653927E+02  4.51655526E+01  1.00823440E+00  1.84012618E+01
  45   45   45     Ag   47  --   1.33614865E+02  4.71679778E+01 -7.78356551E+00  1.84007735E+01
  46   46   46     Hg   80  --   1.82137683E+02  7.55967761E+01  2.11989604E+00  1.94727639E+01
------------------------------------------------------------------------------------------------
  Sum                            7.90933880E+03  9.50678395E+02 -1.06687992E-11  4.04999999E+02
```

critic2 took 31.0 s, reading the grids included, with 16 threads (AMD EPYC).

The basins hold 405.000 of the cell's 405 valence electrons, and fill 1172.04 of its 1172.04 Å³. An atom's charge is the valence count that the calculation gives it, less the electrons N in its basin. Its radius is that of a sphere of the basin's volume.

The moments are sums of VASP's spin density in soft-edged spheres round the atoms, as large as can be without overlapping (radii Hg 1.30 Å). They miss the spin between the spheres, so they can lie below VASP's projected moments.

| Site | Atoms | Fractional position | Valence | N | Charge (e) | Volume (Å³) | Radius (Å) | Moment in a sphere (μB) |
| --- | --- | --- | --- | --- | --- | --- | --- | --- |
| K1 | 1 | 0.190 0.262 0.014 | 9 | 8.145 | +0.855 | 19.71 | 1.68 | 0.00 |
| K2 | 1 | 0.692 0.756 0.013 | 9 | 8.145 | +0.855 | 19.71 | 1.68 | 0.00 |
| Na1 | 1 | 0.676 0.021 0.391 | 7 | 6.125 | +0.875 | 9.20 | 1.30 | 0.00 |
| Na2 | 1 | 0.433 0.001 0.994 | 7 | 6.105 | +0.895 | 10.05 | 1.34 | 0.00 |
| Ca1 | 1 | 0.896 0.753 0.377 | 10 | 8.411 | +1.589 | 13.02 | 1.46 | 0.00 |
| Ca2 | 1 | 0.458 0.380 0.803 | 10 | 8.425 | +1.575 | 12.90 | 1.46 | 0.00 |
| Ca3 | 1 | 0.255 0.013 0.604 | 10 | 8.375 | +1.625 | 13.72 | 1.49 | 0.00 |
| Ca4 | 1 | 0.226 0.634 0.786 | 10 | 8.399 | +1.601 | 13.39 | 1.47 | 0.00 |
| Ca5 | 1 | 0.796 0.263 0.229 | 10 | 8.407 | +1.593 | 13.03 | 1.46 | 0.00 |
| Ca6 | 1 | 0.392 0.252 0.375 | 10 | 8.410 | +1.590 | 13.01 | 1.46 | 0.00 |
| Ca7 | 1 | 0.959 0.884 0.807 | 10 | 8.422 | +1.578 | 12.97 | 1.46 | 0.00 |
| Ca8 | 1 | 0.757 0.515 0.607 | 10 | 8.374 | +1.626 | 13.76 | 1.49 | 0.00 |
| Ca9 | 1 | 0.723 0.131 0.783 | 10 | 8.405 | +1.595 | 13.32 | 1.47 | 0.00 |
| Ca10 | 1 | 0.299 0.764 0.226 | 10 | 8.401 | +1.599 | 13.17 | 1.46 | 0.00 |
| Ag1 | 1 | 0.178 0.523 0.396 | 19 | 18.390 | +0.610 | 20.61 | 1.70 | 0.00 |
| Ag2 | 1 | 0.534 0.506 0.234 | 19 | 18.401 | +0.599 | 19.66 | 1.67 | +0.01 |
| Ag3 | 1 | 0.031 0.009 0.227 | 19 | 18.401 | +0.599 | 19.80 | 1.68 | +0.01 |
| Hg | 1 | 0.925 0.501 0.012 | 20 | 19.473 | +0.527 | 26.99 | 1.86 | +0.35 |
| Cl1 | 1 | 0.517 0.587 0.747 | 7 | 7.808 | -0.808 | 33.78 | 2.01 | 0.00 |
| Cl2 | 1 | 0.597 0.496 0.023 | 7 | 7.688 | -0.688 | 30.07 | 1.93 | +0.07 |
| Cl3 | 1 | 0.427 0.160 0.839 | 7 | 7.819 | -0.819 | 30.82 | 1.94 | 0.00 |
| Cl4 | 1 | 0.234 0.523 0.185 | 7 | 7.687 | -0.687 | 27.95 | 1.88 | +0.03 |
| Cl5 | 1 | 0.841 0.255 0.009 | 7 | 7.742 | -0.742 | 30.81 | 1.94 | +0.06 |
| Cl6 | 1 | 0.209 0.774 0.442 | 7 | 7.778 | -0.778 | 31.18 | 1.95 | 0.00 |
| Cl7 | 1 | 0.353 0.009 0.310 | 7 | 7.798 | -0.798 | 30.77 | 1.94 | 0.00 |
| Cl8 | 1 | 0.245 0.854 0.744 | 7 | 7.812 | -0.812 | 33.17 | 1.99 | 0.00 |
| Cl9 | 1 | 0.983 0.996 0.443 | 7 | 7.774 | -0.774 | 32.92 | 1.99 | 0.00 |
| Cl10 | 1 | 0.818 0.745 0.585 | 7 | 7.803 | -0.803 | 34.71 | 2.02 | 0.00 |
| Cl11 | 1 | 0.062 0.502 0.577 | 7 | 7.739 | -0.739 | 33.41 | 2.00 | 0.00 |
| Cl12 | 1 | 0.483 0.244 0.163 | 7 | 7.793 | -0.793 | 30.26 | 1.93 | 0.00 |
| Cl13 | 1 | 0.183 0.433 0.856 | 7 | 7.772 | -0.772 | 32.98 | 1.99 | +0.04 |
| Cl14 | 1 | 0.607 0.766 0.287 | 7 | 7.794 | -0.794 | 32.42 | 1.98 | 0.00 |
| Cl15 | 1 | 0.016 0.089 0.746 | 7 | 7.809 | -0.809 | 33.92 | 2.01 | 0.00 |
| Cl16 | 1 | 0.116 0.001 0.021 | 7 | 7.770 | -0.770 | 31.99 | 1.97 | 0.00 |
| Cl17 | 1 | 0.928 0.662 0.835 | 7 | 7.793 | -0.793 | 29.69 | 1.92 | +0.02 |
| Cl18 | 1 | 0.726 0.022 0.173 | 7 | 7.784 | -0.784 | 31.17 | 1.95 | 0.00 |
| Cl19 | 1 | 0.349 0.768 0.010 | 7 | 7.816 | -0.816 | 33.15 | 1.99 | 0.00 |
| Cl20 | 1 | 0.707 0.272 0.442 | 7 | 7.814 | -0.814 | 33.51 | 2.00 | 0.00 |
| Cl21 | 1 | 0.847 0.509 0.302 | 7 | 7.760 | -0.760 | 28.88 | 1.90 | 0.00 |
| Cl22 | 1 | 0.743 0.351 0.742 | 7 | 7.792 | -0.792 | 32.63 | 1.98 | +0.01 |
| Cl23 | 1 | 0.485 0.496 0.446 | 7 | 7.728 | -0.728 | 30.58 | 1.94 | 0.00 |
| Cl24 | 1 | 0.316 0.243 0.584 | 7 | 7.801 | -0.801 | 34.51 | 2.02 | 0.00 |
| Cl25 | 1 | 0.558 0.999 0.580 | 7 | 7.805 | -0.805 | 35.64 | 2.04 | 0.00 |
| Cl26 | 1 | 0.989 0.759 0.168 | 7 | 7.736 | -0.736 | 28.24 | 1.89 | +0.05 |
| Cl27 | 1 | 0.679 0.933 0.859 | 7 | 7.812 | -0.812 | 34.12 | 2.01 | 0.00 |
| Cl28 | 1 | 0.103 0.262 0.286 | 7 | 7.758 | -0.758 | 30.75 | 1.94 | 0.00 |

For an error bar the charges were found again in r²SCAN with lighter settings: 500 eV, a 1×1×1 mesh, a grid of 128×180×180 points and no rVV10.

```
* Integrated atomic properties
# Integrable properties 1 to 4
# Id   cp   ncp   Name  Z   mult     Volume            Pop             Lap          electrons
  1    1    1      Na   11  --   6.21724438E+01  1.00019234E+01 -2.09875328E-01  6.12403590E+00
  2    2    2      Na   11  --   6.80031269E+01  1.01224628E+01  1.16368842E-01  6.10311465E+00
  3    3    3      Cl   17  --   2.27906280E+02  1.74458779E+01 -5.41424412E-01  7.81109121E+00
  4    4    4      Cl   17  --   2.02767745E+02  1.75215195E+01 -2.72562330E+00  7.69034335E+00
  5    5    5      Cl   17  --   2.07890072E+02  1.78004468E+01  3.96243561E-01  7.82102144E+00
  6    6    6      Cl   17  --   1.88631412E+02  1.78296924E+01 -2.38843425E+00  7.69138884E+00
  7    7    7      Cl   17  --   2.07789354E+02  1.77016791E+01  1.71907093E+00  7.74054196E+00
  8    8    8      Cl   17  --   2.10545526E+02  1.73797495E+01 -1.16266837E+00  7.77864528E+00
  9    9    9      Cl   17  --   2.07749270E+02  1.76173803E+01 -1.55298146E-01  7.80017214E+00
  10   10   10     Cl   17  --   2.23764917E+02  1.75465286E+01 -3.75064320E-01  7.81374602E+00
  11   11   11     Cl   17  --   2.21905227E+02  1.74679025E+01  2.90368263E+00  7.77432864E+00
  12   12   12     Cl   17  --   2.34178890E+02  1.76231261E+01 -1.36698447E+00  7.80302085E+00
  13   13   13     Cl   17  --   2.24990901E+02  1.80456746E+01  1.19584833E-01  7.73856739E+00
  14   14   14     Cl   17  --   2.04100486E+02  1.81028022E+01 -8.58131268E-01  7.79573123E+00
  15   15   15     Cl   17  --   2.22648105E+02  1.78311454E+01  7.10299069E-01  7.77429482E+00
  16   16   16     Cl   17  --   2.18948193E+02  1.75359023E+01  9.77805104E-01  7.79710064E+00
  17   17   17     Cl   17  --   2.28874530E+02  1.89391480E+01  1.51858340E+00  7.81122544E+00
  18   18   18     Cl   17  --   2.15676594E+02  1.78280987E+01  2.81040022E+00  7.77075675E+00
  19   19   19     Cl   17  --   2.00330387E+02  1.79001304E+01  5.90528066E-01  7.79496778E+00
  20   20   20     Cl   17  --   2.10362392E+02  1.87624695E+01  1.77451701E+00  7.78663034E+00
  21   21   21     Cl   17  --   2.23511037E+02  1.75414361E+01 -7.80821109E-01  7.81619848E+00
  22   22   22     Cl   17  --   2.26168627E+02  1.73955701E+01 -7.17070224E-01  7.81562746E+00
  23   23   23     Cl   17  --   1.94911603E+02  1.72400823E+01  1.01770825E+00  7.76281346E+00
  24   24   24     Cl   17  --   2.20129856E+02  1.75662803E+01  2.45605037E-01  7.79372589E+00
  25   25   25     Cl   17  --   2.06159267E+02  1.87177474E+01  8.66769342E-01  7.73030572E+00
  26   26   26     Cl   17  --   2.32865938E+02  1.74940567E+01 -5.43523425E-01  7.80195865E+00
  27   27   27     Cl   17  --   2.40142481E+02  1.73769725E+01  1.67053646E-01  7.80458751E+00
  28   28   28     Cl   17  --   1.90580436E+02  1.72632299E+01 -2.09203875E-01  7.73672571E+00
  29   29   29     Cl   17  --   2.30281236E+02  1.78859418E+01 -4.01124647E-01  7.81429363E+00
  30   30   30     Cl   17  --   2.07737679E+02  1.76852463E+01 -5.28503330E-01  7.75960397E+00
  31   31   31     K    19  --   1.33140721E+02  1.78179711E+01  4.55120516E-02  8.14310205E+00
  32   32   32     K    19  --   1.33140912E+02  1.77677257E+01 -2.69773966E-01  8.14336738E+00
  33   33   33     Ca   20  --   8.80036373E+01  1.78873596E+01  1.04122520E+00  8.40943937E+00
  34   34   34     Ca   20  --   8.72415098E+01  1.76458419E+01 -6.30715831E-01  8.42214018E+00
  35   35   35     Ca   20  --   9.27378603E+01  1.77242566E+01  2.76570273E-01  8.37441952E+00
  36   36   36     Ca   20  --   9.05099578E+01  1.80476668E+01  7.19276228E-01  8.39560985E+00
  37   37   37     Ca   20  --   8.79891641E+01  1.87595576E+01  7.09394859E-01  8.40410382E+00
  38   38   38     Ca   20  --   8.79443914E+01  1.78569515E+01  1.18771808E+00  8.40835693E+00
  39   39   39     Ca   20  --   8.76996450E+01  1.87494434E+01  4.20951349E-01  8.41995467E+00
  40   40   40     Ca   20  --   9.29748792E+01  1.82076772E+01  1.22735079E+00  8.37251253E+00
  41   41   41     Ca   20  --   8.99578988E+01  1.78389621E+01 -2.82172456E-01  8.40120310E+00
  42   42   42     Ca   20  --   8.89451602E+01  1.78113387E+01  1.32843067E+00  8.39763204E+00
  43   43   43     Ag   47  --   1.39066562E+02  4.56933980E+01  2.61611074E+00  1.83879719E+01
  44   44   44     Ag   47  --   1.32835037E+02  4.51296655E+01 -1.40175761E+00  1.84048161E+01
  45   45   45     Ag   47  --   1.33674363E+02  4.60444748E+01 -6.80309355E+00  1.83981517E+01
  46   46   46     Hg   80  --   1.81753086E+02  7.95857889E+01 -3.15549628E+00  1.94606547E+01
------------------------------------------------------------------------------------------------
  Sum                            7.90933880E+03  9.49738303E+02 -8.31246183E-12  4.05000001E+02
```

critic2 took 17.5 s, reading the grids included, with 16 threads (AMD EPYC).

Then they were found with those settings in the hybrid HSE06.

```
       N       E                     dE             d eps       ncg     rms          rms(c)
DAV:   1    -0.252930697812E+03   -0.25293E+03   -0.46357E+00  1344   0.119E+01    0.417E+00
DAV:   2    -0.253002377774E+03   -0.71680E-01   -0.55277E-01  1328   0.284E+00    0.466E+00
DAV:   3    -0.253001308479E+03    0.10693E-02   -0.41643E-02  1376   0.107E+00    0.371E+00
DAV:   4    -0.252998549919E+03    0.27586E-02   -0.79548E-03  1056   0.586E-01    0.278E+00
DAV:   5    -0.252997608513E+03    0.94141E-03   -0.17400E-03   640   0.355E-01    0.210E+00
DAV:   6    -0.252997462617E+03    0.14590E-03   -0.38431E-03   928   0.224E-01    0.157E+00
DAV:   7    -0.252997458712E+03    0.39046E-05   -0.58140E-04   640   0.143E-01    0.118E+00
DAV:   8    -0.252997451318E+03    0.73939E-05   -0.45017E-04   640   0.135E-01    0.894E-01
DAV:   9    -0.252997463371E+03   -0.12053E-04   -0.34485E-04   640   0.119E-01    0.672E-01
DAV:  10    -0.252997482216E+03   -0.18845E-04   -0.28431E-04   640   0.107E-01    0.508E-01
DAV:  11    -0.252997499748E+03   -0.17532E-04   -0.20667E-04   640   0.967E-02    0.381E-01
DAV:  12    -0.252997515044E+03   -0.15296E-04   -0.17112E-04   640   0.805E-02    0.288E-01
DAV:  13    -0.252997526476E+03   -0.11432E-04   -0.11950E-04   640   0.749E-02    0.216E-01
DAV:  14    -0.252997535337E+03   -0.88612E-05   -0.97789E-05   640   0.596E-02
   1 F= -.25299754E+03 E0= -.25299754E+03  d E =-.237914E-92  mag=     1.0000
```

```
* Integrated atomic properties
# Integrable properties 1 to 4
# Id   cp   ncp   Name  Z   mult     Volume            Pop             Lap          electrons
  1    1    1      Na   11  --   6.24386717E+01  1.00050685E+01 -1.19084998E-01  6.12686689E+00
  2    2    2      Na   11  --   6.84139346E+01  1.01248717E+01  9.25747765E-02  6.10603500E+00
  3    3    3      Cl   17  --   2.28003285E+02  1.74500696E+01 -5.57454446E-01  7.81552094E+00
  4    4    4      Cl   17  --   2.03056450E+02  1.75288989E+01 -2.57017484E+00  7.69803780E+00
  5    5    5      Cl   17  --   2.07862945E+02  1.78034816E+01  3.97839882E-01  7.82461672E+00
  6    6    6      Cl   17  --   1.88896579E+02  1.78359576E+01 -2.47785396E+00  7.69731689E+00
  7    7    7      Cl   17  --   2.08057556E+02  1.77099788E+01  2.04965805E+00  7.74952371E+00
  8    8    8      Cl   17  --   2.10732430E+02  1.73842162E+01 -1.10335655E+00  7.78220052E+00
  9    9    9      Cl   17  --   2.07852130E+02  1.76214975E+01 -1.30872787E-01  7.80334635E+00
  10   10   10     Cl   17  --   2.23868999E+02  1.75504404E+01 -3.87264260E-01  7.81839066E+00
  11   11   11     Cl   17  --   2.21988711E+02  1.74720097E+01  3.03326712E+00  7.77741801E+00
  12   12   12     Cl   17  --   2.34347589E+02  1.76283846E+01 -1.33746650E+00  7.80778231E+00
  13   13   13     Cl   17  --   2.25069823E+02  1.80493985E+01  4.88330263E-02  7.74152998E+00
  14   14   14     Cl   17  --   2.04095129E+02  1.81054197E+01 -8.52654776E-01  7.79773791E+00
  15   15   15     Cl   17  --   2.22867660E+02  1.78400572E+01  7.22669529E-01  7.78370569E+00
  16   16   16     Cl   17  --   2.19024711E+02  1.75393990E+01  9.50727018E-01  7.79964445E+00
  17   17   17     Cl   17  --   2.28930646E+02  1.89431620E+01  1.43885273E+00  7.81575805E+00
  18   18   18     Cl   17  --   2.15728080E+02  1.78305827E+01  2.72544401E+00  7.77331352E+00
  19   19   19     Cl   17  --   2.00526866E+02  1.79071294E+01  1.02370452E+00  7.80253357E+00
  20   20   20     Cl   17  --   2.10294571E+02  1.87637996E+01  1.74996482E+00  7.78734818E+00
  21   21   21     Cl   17  --   2.23488991E+02  1.75441190E+01 -6.91605008E-01  7.81940827E+00
  22   22   22     Cl   17  --   2.26191691E+02  1.73994394E+01 -6.61918632E-01  7.81807688E+00
  23   23   23     Cl   17  --   1.95191075E+02  1.72451126E+01 -7.56467003E-01  7.76725692E+00
  24   24   24     Cl   17  --   2.20324167E+02  1.75731744E+01  2.37500743E-01  7.80109772E+00
  25   25   25     Cl   17  --   2.06366954E+02  1.87212250E+01  9.18615607E-01  7.73282982E+00
  26   26   26     Cl   17  --   2.33024335E+02  1.74993062E+01 -5.17990920E-01  7.80642549E+00
  27   27   27     Cl   17  --   2.40140576E+02  1.73809111E+01  1.35112512E-01  7.80816680E+00
  28   28   28     Cl   17  --   1.90912636E+02  1.72725707E+01 -2.20314744E-01  7.74601520E+00
  29   29   29     Cl   17  --   2.30238589E+02  1.78891770E+01 -3.80235144E-01  7.81850635E+00
  30   30   30     Cl   17  --   2.07911079E+02  1.76895365E+01 -5.56662933E-01  7.76290310E+00
  31   31   31     K    19  --   1.33359016E+02  1.78177200E+01  1.30251529E-01  8.14322904E+00
  32   32   32     K    19  --   1.33372757E+02  1.77674334E+01 -1.98520983E-01  8.14358831E+00
  33   33   33     Ca   20  --   8.78914025E+01  1.78778027E+01  1.00750995E+00  8.39989858E+00
  34   34   34     Ca   20  --   8.71161599E+01  1.76359840E+01 -6.10347945E-01  8.41292712E+00
  35   35   35     Ca   20  --   9.26028106E+01  1.77135535E+01  3.07307101E-01  8.36417145E+00
  36   36   36     Ca   20  --   9.03880392E+01  1.80380420E+01  6.95094211E-01  8.38666966E+00
  37   37   37     Ca   20  --   8.78842554E+01  1.87501148E+01  6.95341259E-01  8.39468913E+00
  38   38   38     Ca   20  --   8.78373982E+01  1.78474114E+01  1.12439757E+00  8.39872176E+00
  39   39   39     Ca   20  --   8.75759750E+01  1.87394810E+01  4.43828637E-01  8.41063180E+00
  40   40   40     Ca   20  --   9.28377643E+01  1.81971355E+01  1.25016302E+00  8.36231302E+00
  41   41   41     Ca   20  --   8.98338381E+01  1.78291856E+01 -2.48998942E-01  8.39220189E+00
  42   42   42     Ca   20  --   8.88345347E+01  1.78020037E+01  1.30085520E+00  8.38847747E+00
  43   43   43     Ag   47  --   1.38367278E+02  4.56955621E+01  2.76258076E+00  1.83896847E+01
  44   44   44     Ag   47  --   1.32375669E+02  4.51323664E+01 -1.66310149E+00  1.84073169E+01
  45   45   45     Ag   47  --   1.33239060E+02  4.60491186E+01 -6.92634025E+00  1.84027328E+01
  46   46   46     Hg   80  --   1.79975979E+02  7.95366114E+01 -2.27340646E+00  1.94134336E+01
------------------------------------------------------------------------------------------------
  Sum                            7.90933880E+03  9.49737921E+02 -5.87396798E-12  4.05000001E+02
```

The error bar is the root of the sum of the squares of the two changes in each element's mean. It covers the settings and the choice between these two functionals, and not the choice of how to divide space.

| Element | First run (e) | Lighter settings (e) | HSE06 (e) | ± |
| --- | --- | --- | --- | --- |
| K | +0.855 | +0.857 | +0.857 | 0.002 |
| Na | +0.885 | +0.886 | +0.884 | 0.003 |
| Ca | +1.597 | +1.599 | +1.609 | 0.010 |
| Ag | +0.602 | +0.603 | +0.600 | 0.003 |
| Hg | +0.527 | +0.539 | +0.587 | 0.049 |
| Cl | -0.778 | -0.780 | -0.784 | 0.005 |

Hirshfeld's rule divides space otherwise. It shares the density at each point among the atoms in proportion to their free, neutral densities, and usually gives smaller charges. Here it was applied to the smooth valence density of the first run.

```
* Integrated atomic properties
# Integrable properties 1 to 4
# Id   cp   ncp   Name  Z   mult     Volume            Pop             Lap          electrons
  1    1    1      Na   11  --   1.50992543E+02  1.07291011E+01  1.41020471E+00  6.81003981E+00
  2    2    2      Na   11  --   1.49041019E+02  1.08564730E+01  1.48760996E+00  6.78358495E+00
  3    3    3      Cl   17  --   1.57691554E+02  1.67854796E+01 -1.49795657E+00  7.14259541E+00
  4    4    4      Cl   17  --   1.51788287E+02  1.71120495E+01 -1.05646649E+00  7.17940225E+00
  5    5    5      Cl   17  --   1.47163353E+02  1.76380070E+01 -1.56070856E+00  7.13010464E+00
  6    6    6      Cl   17  --   1.44992887E+02  1.71351414E+01 -9.99881993E-01  7.17871267E+00
  7    7    7      Cl   17  --   1.50755256E+02  1.81747549E+01 -1.30868876E+00  7.15747769E+00
  8    8    8      Cl   17  --   1.51836850E+02  1.68489396E+01 -1.39284888E+00  7.13963752E+00
  9    9    9      Cl   17  --   1.46626583E+02  1.79188035E+01 -1.43572544E+00  7.14795459E+00
  10   10   10     Cl   17  --   1.55396490E+02  1.73425437E+01 -1.51453644E+00  7.14025709E+00
  11   11   11     Cl   17  --   1.57120407E+02  1.68516215E+01 -1.29097962E+00  7.16526670E+00
  12   12   12     Cl   17  --   1.62461635E+02  1.70055241E+01 -1.48442129E+00  7.14561030E+00
  13   13   13     Cl   17  --   1.62128499E+02  1.69064403E+01 -1.18016298E+00  7.16821572E+00
  14   14   14     Cl   17  --   1.48319094E+02  1.69759627E+01 -1.37404633E+00  7.16343686E+00
  15   15   15     Cl   17  --   1.61917836E+02  1.69271183E+01 -1.28079561E+00  7.19239593E+00
  16   16   16     Cl   17  --   1.54153797E+02  1.78473938E+01 -1.39111957E+00  7.15960509E+00
  17   17   17     Cl   17  --   1.57638341E+02  1.69489750E+01 -1.51077482E+00  7.13884610E+00
  18   18   18     Cl   17  --   1.55636813E+02  1.69818323E+01 -1.18711382E+00  7.20417885E+00
  19   19   19     Cl   17  --   1.45540425E+02  1.72041822E+01 -1.46466455E+00  7.14200974E+00
  20   20   20     Cl   17  --   1.52759879E+02  1.69955875E+01 -1.23686781E+00  7.19531935E+00
  21   21   21     Cl   17  --   1.56245677E+02  1.69001066E+01 -1.41917421E+00  7.17775773E+00
  22   22   22     Cl   17  --   1.56744980E+02  1.69221869E+01 -1.50161646E+00  7.13815838E+00
  23   23   23     Cl   17  --   1.42478940E+02  1.71294988E+01 -1.28823608E+00  7.15924505E+00
  24   24   24     Cl   17  --   1.55135633E+02  1.68785848E+01 -1.43771708E+00  7.15107123E+00
  25   25   25     Cl   17  --   1.51981580E+02  1.71434501E+01 -1.16750902E+00  7.15787406E+00
  26   26   26     Cl   17  --   1.62080714E+02  1.68710481E+01 -1.48153523E+00  7.14396726E+00
  27   27   27     Cl   17  --   1.67638984E+02  1.69860266E+01 -1.33303565E+00  7.19103674E+00
  28   28   28     Cl   17  --   1.43539338E+02  1.69665642E+01 -1.24597437E+00  7.15620576E+00
  29   29   29     Cl   17  --   1.62220628E+02  1.70147765E+01 -1.40004039E+00  7.18139804E+00
  30   30   30     Cl   17  --   1.49678679E+02  1.68360969E+01 -1.28550725E+00  7.15704873E+00
  31   31   31     K    19  --   2.05993230E+02  1.84846242E+01  1.71139083E+00  8.81767071E+00
  32   32   32     K    19  --   2.06027481E+02  1.85943655E+01  1.69104504E+00  8.81234802E+00
  33   33   33     Ca   20  --   2.12377711E+02  1.92475379E+01  3.09534153E+00  9.76468152E+00
  34   34   34     Ca   20  --   2.12944727E+02  1.94464429E+01  2.95827269E+00  9.76295607E+00
  35   35   35     Ca   20  --   2.20996321E+02  1.92601672E+01  3.05607111E+00  9.70439236E+00
  36   36   36     Ca   20  --   2.35912568E+02  2.12251781E+01  2.98798773E+00  9.72286457E+00
  37   37   37     Ca   20  --   2.14519325E+02  1.92769105E+01  3.12813082E+00  9.76289004E+00
  38   38   38     Ca   20  --   2.11687163E+02  1.96688372E+01  3.08450437E+00  9.76034732E+00
  39   39   39     Ca   20  --   2.13961581E+02  2.02526785E+01  2.92545906E+00  9.75059259E+00
  40   40   40     Ca   20  --   2.23580662E+02  1.96613709E+01  3.08153921E+00  9.70886667E+00
  41   41   41     Ca   20  --   2.33482034E+02  1.96287697E+01  2.96254339E+00  9.72085707E+00
  42   42   42     Ca   20  --   2.17504165E+02  2.10976220E+01  3.12586093E+00  9.75383323E+00
  43   43   43     Ag   47  --   1.71169624E+02  4.52233920E+01  3.47063906E-01  1.87432750E+01
  44   44   44     Ag   47  --   1.60265090E+02  4.55110776E+01  2.78420231E-01  1.87440784E+01
  45   45   45     Ag   47  --   1.61118736E+02  4.75016201E+01  2.43804352E-01  1.87318082E+01
  46   46   46     Hg   80  --   1.96091681E+02  7.57635300E+01  1.52855431E-01  1.96401230E+01
------------------------------------------------------------------------------------------------
  Sum                            7.90933880E+03  9.50678395E+02  1.40107870E-10  4.04999999E+02
```

critic2 took 42.9 s, reading the grids included, with 16 threads (AMD EPYC).

| Element | Valence | Mean N | Hirshfeld charge (e) | Bader charge (e) |
| --- | --- | --- | --- | --- |
| K | 9 | 8.815 | +0.185 | +0.855 |
| Na | 7 | 6.797 | +0.203 | +0.885 |
| Ca | 10 | 9.741 | +0.259 | +1.597 |
| Ag | 19 | 18.740 | +0.260 | +0.602 |
| Hg | 20 | 19.640 | +0.360 | +0.527 |
| Cl | 7 | 7.161 | -0.161 | -0.778 |

The nominal charges are oxidation states that were assumed with the composition, and not calculated, so they need not be this structure's. Against them the mean Bader charges are K +0.86 for +1 (86%), Na +0.89 for +1 (89%), Ca +1.60 for +2 (80%), Ag +0.60 for +1 (60%), Hg +0.53 for +1 (53%) and Cl -0.78 for -1 (78%).

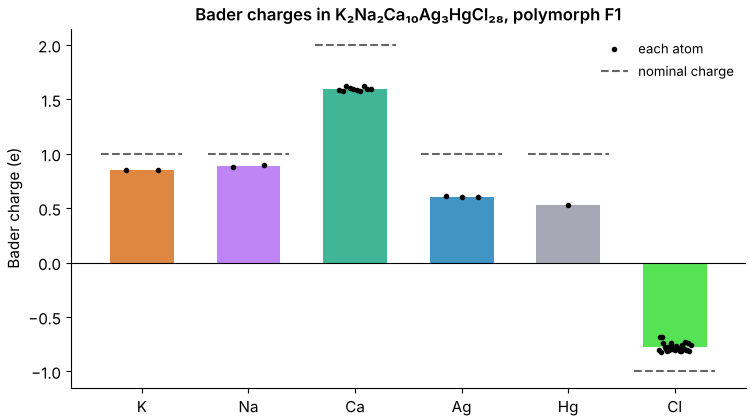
The Bader charge of each atom (dots) and each element's mean (bars), with the assumed nominal charges (dashed).

Neighbours are pairs with no third atom in the sphere that they span, and within 1.2 times either atom's nearest distance, with each distance scaled by the two covalent radii. A contact with under a fifth of the density of the densest one between the same elements is left out, as is one whose line dips twice. Along each pair's straight line the density of all electrons was interpolated, and its least value found. That lies close to the bond critical point of an unbent bond. It is low where closed shells touch, and higher where electrons are shared. Its place divides the distance into two radii.

| Pair | Distance (Å) | In the cell | Least density (e/Å³) | First radius (Å) | Second radius (Å) |
| --- | --- | --- | --- | --- | --- |
| Ag1–Cl11 | 2.561 | 1 | 0.341 | 1.25 | 1.31 |
| Ag2–Cl2 | 2.629 | 1 | 0.296 | 1.29 | 1.34 |
| Ag1–Cl4 | 2.637 | 1 | 0.295 | 1.29 | 1.34 |
| Ag3–Cl16 | 2.642 | 1 | 0.289 | 1.29 | 1.35 |
| Ag2–Cl23 | 2.674 | 1 | 0.274 | 1.31 | 1.36 |
| Ag2–Cl4 | 2.699 | 1 | 0.261 | 1.32 | 1.38 |
| Ag3–Cl9 | 2.730 | 1 | 0.244 | 1.34 | 1.39 |
| Ag3–Cl18 | 2.732 | 1 | 0.244 | 1.34 | 1.39 |
| Ag2–Cl21 | 2.775 | 1 | 0.223 | 1.36 | 1.42 |
| Ag1–Cl23 | 2.788 | 1 | 0.213 | 1.37 | 1.42 |
| Ag3–Cl26 | 2.793 | 1 | 0.215 | 1.37 | 1.42 |
| Ag3–Cl28 | 2.814 | 1 | 0.206 | 1.38 | 1.44 |
| Ag1–Cl6 | 2.821 | 1 | 0.200 | 1.38 | 1.44 |
| Ag3–Cl7 | 2.900 | 1 | 0.173 | 1.42 | 1.48 |
| Ag2–Cl14 | 2.909 | 1 | 0.171 | 1.43 | 1.48 |
| Ag2–Cl12 | 2.909 | 1 | 0.171 | 1.43 | 1.48 |
| Ag1–Cl28 | 2.928 | 1 | 0.163 | 1.43 | 1.49 |
| Ag1–Cl21 | 2.973 | 1 | 0.149 | 1.46 | 1.52 |
| Ca9–Cl25 | 2.644 | 1 | 0.237 | 1.22 | 1.43 |
| Ca2–Cl13 | 2.675 | 1 | 0.220 | 1.23 | 1.44 |
| Ca7–Cl16 | 2.681 | 1 | 0.217 | 1.23 | 1.45 |
| Ca5–Cl18 | 2.683 | 1 | 0.217 | 1.23 | 1.45 |
| Ca4–Cl11 | 2.692 | 1 | 0.212 | 1.24 | 1.45 |
| Ca1–Cl10 | 2.693 | 1 | 0.208 | 1.24 | 1.45 |
| Ca7–Cl27 | 2.696 | 1 | 0.209 | 1.24 | 1.46 |
| Ca5–Cl5 | 2.697 | 1 | 0.203 | 1.24 | 1.46 |
| Ca2–Cl2 | 2.698 | 1 | 0.207 | 1.24 | 1.46 |
| Ca6–Cl28 | 2.699 | 1 | 0.201 | 1.24 | 1.46 |
| Ca6–Cl24 | 2.702 | 1 | 0.203 | 1.24 | 1.46 |
| Ca7–Cl15 | 2.705 | 1 | 0.206 | 1.24 | 1.46 |
| Ca10–Cl19 | 2.705 | 1 | 0.202 | 1.24 | 1.46 |
| Ca2–Cl1 | 2.709 | 1 | 0.204 | 1.25 | 1.46 |
| Ca6–Cl7 | 2.709 | 1 | 0.197 | 1.25 | 1.46 |
| Ca10–Cl4 | 2.709 | 1 | 0.204 | 1.25 | 1.46 |
| Ca1–Cl14 | 2.710 | 1 | 0.196 | 1.25 | 1.46 |
| Ca1–Cl9 | 2.713 | 1 | 0.205 | 1.25 | 1.47 |
| Ca2–Cl22 | 2.714 | 1 | 0.203 | 1.25 | 1.47 |
| Ca5–Cl28 | 2.715 | 1 | 0.193 | 1.25 | 1.47 |
| Ca1–Cl21 | 2.716 | 1 | 0.194 | 1.25 | 1.47 |
| Ca6–Cl23 | 2.716 | 1 | 0.203 | 1.25 | 1.47 |
| Ca3–Cl25 | 2.717 | 1 | 0.201 | 1.25 | 1.47 |
| Ca10–Cl14 | 2.719 | 1 | 0.192 | 1.25 | 1.47 |
| Ca7–Cl17 | 2.723 | 1 | 0.197 | 1.25 | 1.47 |
| Ca4–Cl13 | 2.724 | 1 | 0.197 | 1.25 | 1.47 |
| Ca10–Cl7 | 2.725 | 1 | 0.190 | 1.25 | 1.47 |
| Ca7–Cl8 | 2.727 | 1 | 0.197 | 1.25 | 1.47 |
| Ca9–Cl5 | 2.728 | 1 | 0.190 | 1.25 | 1.47 |
| Ca10–Cl26 | 2.728 | 1 | 0.193 | 1.25 | 1.47 |
| Ca5–Cl12 | 2.729 | 1 | 0.193 | 1.26 | 1.47 |
| Ca2–Cl24 | 2.731 | 1 | 0.190 | 1.26 | 1.47 |
| Ca1–Cl6 | 2.733 | 1 | 0.194 | 1.26 | 1.48 |
| Ca9–Cl27 | 2.733 | 1 | 0.193 | 1.26 | 1.48 |
| Ca4–Cl19 | 2.734 | 1 | 0.189 | 1.26 | 1.48 |
| Ca5–Cl21 | 2.735 | 1 | 0.185 | 1.26 | 1.48 |
| Ca2–Cl3 | 2.737 | 1 | 0.190 | 1.26 | 1.48 |
| Ca6–Cl12 | 2.742 | 1 | 0.190 | 1.26 | 1.48 |
| Ca5–Cl20 | 2.744 | 1 | 0.189 | 1.26 | 1.48 |
| Ca8–Cl11 | 2.746 | 1 | 0.188 | 1.26 | 1.48 |
| Ca9–Cl15 | 2.746 | 1 | 0.183 | 1.26 | 1.48 |
| Ca1–Cl26 | 2.747 | 1 | 0.187 | 1.26 | 1.48 |
| Ca6–Cl20 | 2.751 | 1 | 0.186 | 1.27 | 1.49 |
| Ca4–Cl1 | 2.755 | 1 | 0.179 | 1.27 | 1.49 |
| Ca7–Cl10 | 2.764 | 1 | 0.177 | 1.27 | 1.49 |
| Ca4–Cl8 | 2.766 | 1 | 0.175 | 1.27 | 1.49 |
| Ca9–Cl22 | 2.767 | 1 | 0.175 | 1.27 | 1.49 |
| Ca3–Cl24 | 2.770 | 1 | 0.177 | 1.27 | 1.50 |
| Ca4–Cl17 | 2.773 | 1 | 0.174 | 1.28 | 1.50 |
| Ca8–Cl10 | 2.774 | 1 | 0.175 | 1.28 | 1.50 |
| Ca10–Cl6 | 2.775 | 1 | 0.176 | 1.28 | 1.50 |
| Ca9–Cl3 | 2.783 | 1 | 0.171 | 1.28 | 1.50 |
| Ca8–Cl22 | 2.865 | 1 | 0.140 | 1.29 | 1.58 |
| Ca3–Cl8 | 2.868 | 1 | 0.139 | 1.29 | 1.58 |
| Ca8–Cl23 | 2.873 | 1 | 0.140 | 1.29 | 1.58 |
| Ca3–Cl9 | 2.883 | 1 | 0.137 | 1.30 | 1.59 |
| Ca3–Cl6 | 2.884 | 1 | 0.135 | 1.30 | 1.59 |
| Ca8–Cl1 | 2.906 | 1 | 0.127 | 1.31 | 1.60 |
| Ca3–Cl15 | 2.917 | 1 | 0.124 | 1.31 | 1.60 |
| Ca8–Cl17 | 2.922 | 1 | 0.125 | 1.31 | 1.61 |
| Ca8–Cl20 | 2.924 | 1 | 0.123 | 1.32 | 1.61 |
| Ca3–Cl3 | 2.985 | 1 | 0.108 | 1.34 | 1.64 |
| Hg–Cl2 | 2.873 | 1 | 0.219 | 1.44 | 1.44 |
| Hg–Cl5 | 2.873 | 1 | 0.217 | 1.44 | 1.44 |
| Hg–Cl26 | 3.025 | 1 | 0.163 | 1.51 | 1.51 |
| Hg–Cl13 | 3.131 | 1 | 0.131 | 1.57 | 1.57 |
| Hg–Cl4 | 3.199 | 1 | 0.117 | 1.60 | 1.60 |
| Hg–Cl17 | 3.244 | 1 | 0.105 | 1.62 | 1.62 |
| K2–Cl19 | 3.021 | 1 | 0.103 | 1.42 | 1.60 |
| K1–Cl5 | 3.032 | 1 | 0.100 | 1.43 | 1.61 |
| K2–Cl26 | 3.058 | 1 | 0.092 | 1.44 | 1.62 |
| K1–Cl16 | 3.074 | 1 | 0.093 | 1.44 | 1.63 |
| K1–Cl12 | 3.077 | 1 | 0.088 | 1.45 | 1.63 |
| K2–Cl2 | 3.096 | 1 | 0.088 | 1.46 | 1.64 |
| K1–Cl4 | 3.131 | 1 | 0.079 | 1.47 | 1.66 |
| K2–Cl18 | 3.141 | 1 | 0.077 | 1.48 | 1.66 |
| K1–Cl13 | 3.162 | 1 | 0.075 | 1.49 | 1.68 |
| K2–Cl27 | 3.184 | 1 | 0.072 | 1.50 | 1.69 |
| K2–Cl17 | 3.218 | 1 | 0.066 | 1.51 | 1.71 |
| K1–Cl3 | 3.229 | 1 | 0.065 | 1.52 | 1.71 |
| K2–Cl1 | 3.330 | 1 | 0.053 | 1.57 | 1.76 |
| K1–Cl15 | 3.365 | 1 | 0.049 | 1.58 | 1.78 |
| K2–Cl14 | 3.442 | 1 | 0.042 | 1.58 | 1.86 |
| K1–Cl28 | 3.450 | 1 | 0.041 | 1.59 | 1.86 |
| Na1–Cl25 | 2.653 | 1 | 0.114 | 1.09 | 1.57 |
| Na1–Cl18 | 2.716 | 1 | 0.102 | 1.11 | 1.60 |
| Na1–Cl9 | 2.780 | 1 | 0.085 | 1.14 | 1.64 |
| Na2–Cl19 | 2.791 | 1 | 0.084 | 1.14 | 1.65 |
| Na1–Cl20 | 2.814 | 1 | 0.077 | 1.15 | 1.66 |
| Na2–Cl16 | 2.821 | 1 | 0.079 | 1.16 | 1.66 |
| Na1–Cl14 | 2.858 | 1 | 0.071 | 1.17 | 1.69 |
| Na1–Cl7 | 2.880 | 1 | 0.068 | 1.18 | 1.70 |
| Na2–Cl27 | 2.909 | 1 | 0.063 | 1.19 | 1.72 |
| Na2–Cl12 | 2.951 | 1 | 0.057 | 1.18 | 1.77 |
| Na2–Cl3 | 3.017 | 1 | 0.048 | 1.21 | 1.81 |
| Na2–Cl18 | 3.131 | 1 | 0.039 | 1.25 | 1.88 |
| Na2–Cl8 | 3.168 | 1 | 0.036 | 1.27 | 1.90 |
| Ca6–Ag3 | 3.801 | 1 | 0.042 | 1.71 | 2.09 |
| Ca1–Ag2 | 3.817 | 1 | 0.042 | 1.68 | 2.14 |
| Na1–Ag3 | 3.839 | 1 | 0.034 | 1.42 | 2.42 |
| K2–Hg | 3.914 | 1 | 0.025 | 1.76 | 2.15 |
| K1–Hg | 3.953 | 1 | 0.025 | 1.78 | 2.17 |
| K2–Ag3 | 3.966 | 1 | 0.025 | 1.78 | 2.18 |
| K1–Ag2 | 3.972 | 1 | 0.024 | 1.79 | 2.18 |
| K1–Ca2 | 3.997 | 1 | 0.022 | 1.88 | 2.12 |
| K2–Ca7 | 4.002 | 1 | 0.021 | 1.88 | 2.12 |
| K1–Na2 | 3.999 | 1 | 0.019 | 2.16 | 1.84 |
| K2–Na2 | 4.005 | 1 | 0.020 | 2.12 | 1.88 |

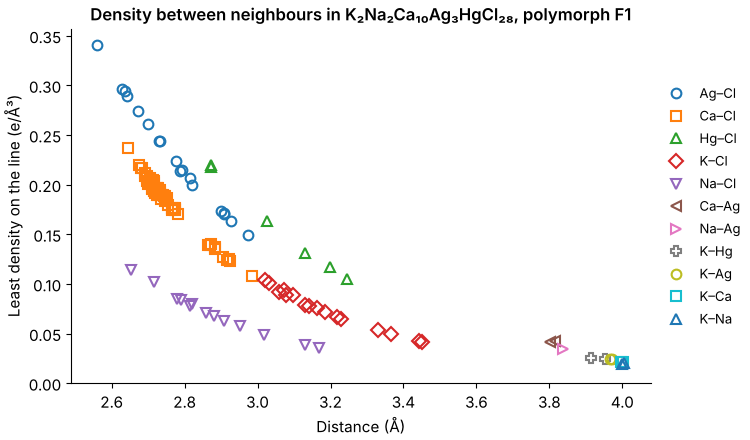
The least electron density on the straight line between each pair of neighbours, against their distance.

This is the density in e/Å³ along the densest contact of each pair of elements, against the share of the way from the first atom to the second.

| Share | Ag–Cl, 2.56 Å | Ca–Cl, 2.64 Å | Hg–Cl, 2.87 Å | K–Cl, 3.02 Å | Na–Cl, 2.65 Å | Ca–Ag, 3.82 Å | Na–Ag, 3.84 Å | K–Hg, 3.91 Å | K–Ag, 3.97 Å | K–Ca, 4.00 Å | K–Na, 4.01 Å |
| --- | --- | --- | --- | --- | --- | --- | --- | --- | --- | --- | --- |
| 0.15 | 18 | 6.14 | 19.9 | 4.26 | 7.79 | 3.55 | 1.93 | 2.97 | 2.89 | 2.84 | 2.83 |
| 0.20 | 10.6 | 4.21 | 8.56 | 2.79 | 2.76 | 1.34 | 0.439 | 1.29 | 1.23 | 1.2 | 1.18 |
| 0.25 | 5.01 | 2.34 | 3.59 | 1.47 | 0.978 | 0.437 | 0.116 | 0.476 | 0.445 | 0.43 | 0.42 |
| 0.30 | 2.22 | 1.15 | 1.55 | 0.694 | 0.369 | 0.147 | 0.0464 | 0.169 | 0.156 | 0.15 | 0.146 |
| 0.35 | 1.03 | 0.56 | 0.736 | 0.32 | 0.168 | 0.0656 | 0.0345 | 0.0645 | 0.0598 | 0.0574 | 0.056 |
| 0.40 | 0.549 | 0.311 | 0.394 | 0.161 | 0.116 | 0.0453 | 0.0351 | 0.0321 | 0.0307 | 0.0291 | 0.0288 |
| 0.45 | 0.371 | 0.238 | 0.256 | 0.107 | 0.13 | 0.0423 | 0.0391 | 0.0255 | 0.0247 | 0.0222 | 0.0216 |
| 0.50 | 0.344 | 0.263 | 0.219 | 0.112 | 0.187 | 0.0458 | 0.0452 | 0.0302 | 0.0276 | 0.0222 | 0.0201 |
| 0.55 | 0.413 | 0.358 | 0.252 | 0.162 | 0.291 | 0.0554 | 0.0557 | 0.0452 | 0.0374 | 0.0248 | 0.02 |
| 0.60 | 0.574 | 0.53 | 0.358 | 0.268 | 0.466 | 0.0783 | 0.0775 | 0.0791 | 0.0581 | 0.0302 | 0.0202 |
| 0.65 | 0.843 | 0.802 | 0.563 | 0.461 | 0.74 | 0.136 | 0.132 | 0.155 | 0.107 | 0.0462 | 0.0219 |
| 0.70 | 1.23 | 1.19 | 0.902 | 0.787 | 1.14 | 0.29 | 0.275 | 0.339 | 0.233 | 0.106 | 0.0318 |
| 0.75 | 1.69 | 1.68 | 1.39 | 1.27 | 1.63 | 0.757 | 0.721 | 0.843 | 0.615 | 0.33 | 0.0847 |
| 0.80 | 2.17 | 2.15 | 1.91 | 1.84 | 2.12 | 2.31 | 2.24 | 2.44 | 1.92 | 1.09 | 0.34 |
| 0.85 | 4.75 | 4.19 | 3.09 | 2.72 | 4.11 | 7.5 | 7.38 | 7.89 | 6.56 | 3.15 | 1.58 |

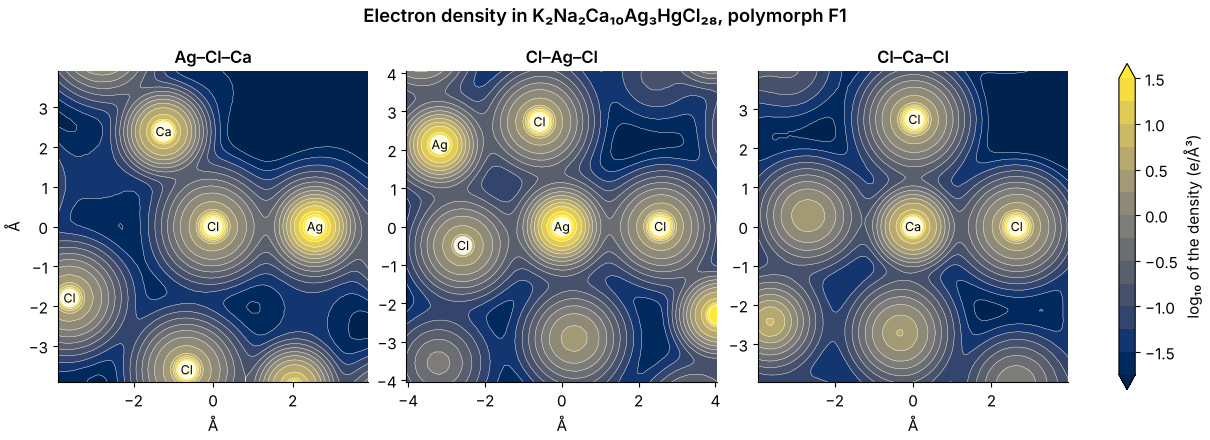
The density of all electrons in planes through Ag–Cl–Ca, Cl–Ag–Cl and Cl–Ca–Cl, with contours a quarter of a decade apart. Atoms within 0.35 Å of a plane are labelled.

The electron localisation function, ELF, is near 1 where electrons pair, 0.5 in a uniform gas, and near 0 between closed shells. It was found from the smooth valence orbitals, as the mean of the two spins', on a grid of 54×72×80 points, so it is only qualitative near a nucleus, and means nothing inside the cores. These are its values along the same lines.

| Share | Ag–Cl | Ca–Cl | Hg–Cl | K–Cl | Na–Cl | Ca–Ag | Na–Ag | K–Hg | K–Ag | K–Ca | K–Na |
| --- | --- | --- | --- | --- | --- | --- | --- | --- | --- | --- | --- |
| 0.25 | 0.59 | 0.85 | 0.53 | 0.87 | 0.34 | 0.56 | 0.05 | 0.76 | 0.75 | 0.75 | 0.73 |
| 0.30 | 0.48 | 0.76 | 0.43 | 0.78 | 0.18 | 0.12 | 0.01 | 0.44 | 0.40 | 0.40 | 0.34 |
| 0.35 | 0.31 | 0.43 | 0.33 | 0.51 | 0.04 | 0.02 | 0.01 | 0.08 | 0.06 | 0.07 | 0.05 |
| 0.40 | 0.17 | 0.13 | 0.22 | 0.12 | 0.02 | 0.02 | 0.02 | 0.01 | 0.01 | 0.01 | 0.01 |
| 0.45 | 0.11 | 0.09 | 0.14 | 0.04 | 0.12 | 0.03 | 0.03 | 0.01 | 0.01 | 0.01 | 0.01 |
| 0.50 | 0.18 | 0.25 | 0.14 | 0.07 | 0.49 | 0.04 | 0.03 | 0.03 | 0.02 | 0.01 | 0.01 |
| 0.55 | 0.42 | 0.60 | 0.30 | 0.38 | 0.77 | 0.05 | 0.04 | 0.08 | 0.04 | 0.01 | 0.01 |
| 0.60 | 0.71 | 0.81 | 0.59 | 0.70 | 0.85 | 0.07 | 0.06 | 0.17 | 0.07 | 0.01 | 0.01 |
| 0.65 | 0.84 | 0.87 | 0.79 | 0.84 | 0.88 | 0.12 | 0.10 | 0.25 | 0.11 | 0.01 | 0.01 |
| 0.70 | 0.87 | 0.88 | 0.86 | 0.88 | 0.89 | 0.20 | 0.17 | 0.31 | 0.18 | 0.08 | 0.01 |
| 0.75 | 0.85 | 0.87 | 0.87 | 0.89 | 0.88 | 0.33 | 0.31 | 0.38 | 0.30 | 0.47 | 0.04 |

| Pair | Mean ELF where the density is least |
| --- | --- |
| Ag–Cl | 0.11 |
| Ca–Cl | 0.08 |
| Hg–Cl | 0.10 |
| K–Cl | 0.03 |
| Na–Cl | 0.02 |
| Ca–Ag | 0.03 |
| Na–Ag | 0.02 |
| K–Hg | 0.01 |
| K–Ag | 0.01 |
| K–Ca | 0.01 |
| K–Na | 0.01 |

Its maxima above 0.6 that lie over 0.45 Å from every nucleus mark bonding pairs, lone pairs, or the closed outer shell of an anion or a cation. One this close to a heavy atom can lie inside its core. In a void with almost no density the function is unreliable. Those over 0.5 Å beyond the nearest atom's covalent radius aren't listed. This is the highest beside each site.

| Nearest site | ELF | Fractional position | Distance (Å) | Next nearest | Its distance (Å) |
| --- | --- | --- | --- | --- | --- |
| Cl11 | 0.90 | 0.056 0.431 0.562 | 0.80 | Ag1 | 2.77 |
| Cl9 | 0.90 | 0.926 0.042 0.462 | 0.80 | Na1 | 2.22 |
| Cl20 | 0.90 | 0.741 0.222 0.462 | 0.79 | Na1 | 2.24 |
| Cl13 | 0.90 | 0.111 0.389 0.812 | 0.79 | Ca4 | 3.02 |
| Cl10 | 0.90 | 0.741 0.764 0.575 | 0.76 | Ca1 | 2.84 |
| Cl2 | 0.89 | 0.611 0.569 0.038 | 0.83 | K2 | 2.32 |
| Cl24 | 0.89 | 0.241 0.264 0.575 | 0.75 | Ca6 | 2.84 |
| Cl25 | 0.89 | 0.556 0.931 0.575 | 0.79 | Na1 | 2.94 |
| Cl4 | 0.89 | 0.204 0.458 0.138 | 0.80 | K1 | 2.36 |
| Cl27 | 0.89 | 0.611 0.889 0.812 | 0.78 | Na2 | 2.95 |
| Cl26 | 0.89 | 0.944 0.764 0.112 | 0.77 | K2 | 2.40 |
| Cl8 | 0.89 | 0.296 0.903 0.800 | 0.79 | Na2 | 2.40 |
| Cl15 | 0.89 | 0.074 0.139 0.800 | 0.81 | K1 | 2.59 |
| Cl6 | 0.89 | 0.241 0.736 0.475 | 0.75 | Ag1 | 2.37 |
| Cl1 | 0.89 | 0.574 0.639 0.800 | 0.81 | K2 | 2.57 |
| Cl28 | 0.89 | 0.130 0.264 0.225 | 0.80 | K1 | 2.65 |
| Cl23 | 0.89 | 0.463 0.556 0.475 | 0.76 | Ag1 | 2.51 |
| Cl3 | 0.89 | 0.389 0.139 0.888 | 0.78 | Na2 | 2.41 |
| Cl17 | 0.89 | 0.889 0.653 0.888 | 0.78 | K2 | 2.62 |
| Cl16 | 0.89 | 0.204 0.986 0.025 | 0.82 | Na2 | 2.06 |
| Cl5 | 0.89 | 0.926 0.236 0.012 | 0.81 | K1 | 2.27 |
| Cl18 | 0.89 | 0.685 0.014 0.225 | 0.77 | Na1 | 2.00 |
| Cl14 | 0.89 | 0.630 0.764 0.225 | 0.79 | K2 | 2.66 |
| Cl22 | 0.89 | 0.815 0.389 0.788 | 0.77 | Hg | 2.66 |
| Cl12 | 0.89 | 0.444 0.264 0.112 | 0.78 | K1 | 2.43 |
| Cl19 | 0.89 | 0.370 0.833 0.000 | 0.81 | Na2 | 1.99 |
| Cl21 | 0.89 | 0.833 0.500 0.362 | 0.78 | Ca5 | 2.76 |
| Cl7 | 0.89 | 0.333 0.014 0.375 | 0.81 | Ca6 | 2.78 |
| K1 | 0.88 | 0.167 0.250 0.062 | 0.69 | Cl28 | 2.78 |
| K2 | 0.88 | 0.667 0.750 0.062 | 0.68 | Cl14 | 2.77 |
| Ca3 | 0.87 | 0.278 0.028 0.562 | 0.62 | Cl24 | 2.45 |
| Ca8 | 0.87 | 0.778 0.528 0.562 | 0.63 | Cl10 | 2.46 |
| Ca10 | 0.87 | 0.315 0.764 0.275 | 0.59 | Cl6 | 2.28 |
| Ca9 | 0.87 | 0.741 0.139 0.738 | 0.61 | Cl25 | 2.39 |
| Ca4 | 0.87 | 0.167 0.653 0.800 | 0.61 | Cl17 | 2.18 |
| Ca6 | 0.87 | 0.444 0.236 0.400 | 0.61 | Cl20 | 2.25 |
| Ca7 | 0.87 | 0.926 0.861 0.838 | 0.59 | Cl17 | 2.35 |
| Ca1 | 0.87 | 0.944 0.750 0.412 | 0.59 | Cl6 | 2.27 |
| Ca2 | 0.87 | 0.426 0.347 0.825 | 0.58 | Cl3 | 2.28 |
| Ca5 | 0.87 | 0.833 0.264 0.275 | 0.62 | Cl28 | 2.35 |
| Ag1 | 0.63 | 0.167 0.528 0.438 | 0.51 | Cl11 | 2.07 |
| Ag2 | 0.63 | 0.519 0.458 0.225 | 0.53 | Cl12 | 2.39 |
| Ag3 | 0.63 | 0.037 0.056 0.238 | 0.52 | Cl28 | 2.30 |

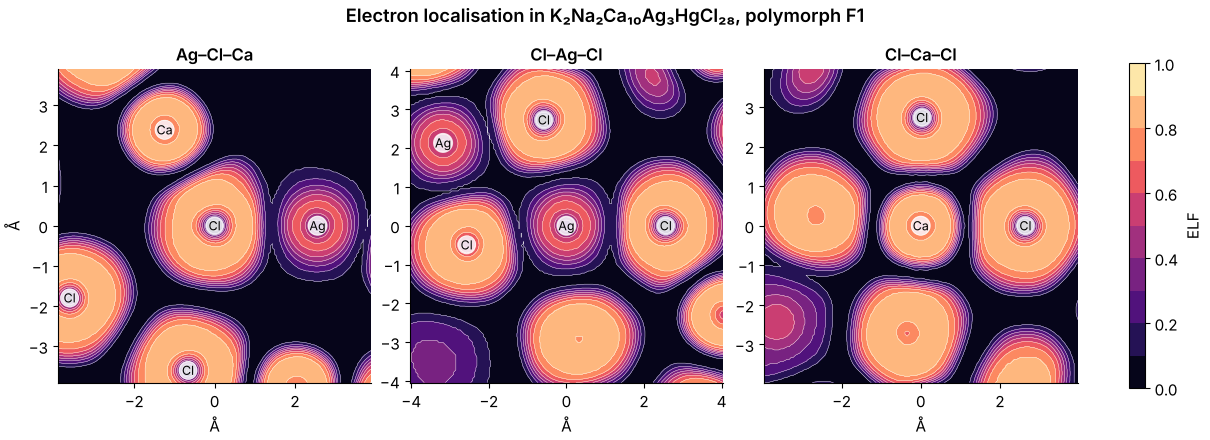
The electron localisation function of the valence electrons in planes through Ag–Cl–Ca, Cl–Ag–Cl and Cl–Ca–Cl. Atoms within 0.35 Å of a plane are labelled, and values inside their cores mean nothing. Any specks or ragged edges where the density is low are numerical noise.

VASP averages an electron's electrostatic energy in the smooth density over a small sphere round each nucleus. Between atoms of one element, a lower energy tends to bind the core electrons more tightly. It isn't a core level, which also feels exchange and correlation, and the true shape of the atom's own shells inside its sphere. So calculated core levels can split by more or less. These are VASP's values in eV, with the atoms in order of atomic number.

```
 average (electrostatic) potential at core
       1 -50.4031       2 -50.7518       3-150.5385       4-150.4163       5-150.6641
       6-150.6125       7-150.5851       8-150.6184       9-150.5204      10-150.4388
      11-150.4270      12-150.4343      13-150.3628      14-150.5677      15-150.2052
      16-150.5840      17-150.5272      18-150.0575      19-150.6730      20-150.2273
      21-150.3553      22-150.6063      23-150.6839      24-150.4948      25-150.5941
      26-150.4504      27-150.0621      28-150.7502      29-150.1597      30-150.6585
      31 -82.7681      32 -82.7766      33-100.7638      34-100.5613      35-101.2077
      36-100.8013      37-100.7600      38-100.7664      39-100.5446      40-101.2761
      41-100.7514      42-100.8366      43 -95.0054      44 -95.0662      45 -94.9674
      46 -96.9179
```

| Site | Energy at the core (eV) | Below the element's mean (eV) | Madelung potential of the Bader charges (V) | Of the nominal charges (V) |
| --- | --- | --- | --- | --- |
| K1 | -82.768 | 0.00 | -7.22 | -8.80 |
| K2 | -82.777 | 0.00 | -7.19 | -8.72 |
| Na1 | -50.403 | -0.17 | -8.01 | -9.65 |
| Na2 | -50.752 | +0.17 | -8.20 | -9.93 |
| Ca1 | -100.764 | -0.06 | -12.04 | -15.05 |
| Ca2 | -100.561 | -0.27 | -11.93 | -15.31 |
| Ca3 | -101.208 | +0.38 | -12.44 | -15.51 |
| Ca4 | -100.801 | -0.03 | -12.52 | -15.75 |
| Ca5 | -100.760 | -0.07 | -12.43 | -15.61 |
| Ca6 | -100.766 | -0.06 | -12.09 | -15.15 |
| Ca7 | -100.545 | -0.28 | -12.02 | -15.35 |
| Ca8 | -101.276 | +0.45 | -12.38 | -15.41 |
| Ca9 | -100.751 | -0.08 | -12.48 | -15.81 |
| Ca10 | -100.837 | +0.01 | -12.46 | -15.61 |
| Ag1 | -95.005 | -0.01 | -6.56 | -9.57 |
| Ag2 | -95.066 | +0.05 | -6.17 | -9.22 |
| Ag3 | -94.967 | -0.05 | -6.31 | -9.41 |
| Hg | -96.918 | 0.00 | -5.57 | -8.84 |
| Cl1 | -150.538 | +0.06 | +7.52 | +9.18 |
| Cl2 | -150.416 | -0.06 | +5.57 | +8.34 |
| Cl3 | -150.664 | +0.19 | +7.90 | +9.38 |
| Cl4 | -150.613 | +0.14 | +5.74 | +8.78 |
| Cl5 | -150.585 | +0.11 | +6.64 | +8.91 |
| Cl6 | -150.618 | +0.14 | +7.45 | +9.71 |
| Cl7 | -150.520 | +0.05 | +7.55 | +9.46 |
| Cl8 | -150.439 | -0.04 | +7.53 | +9.10 |
| Cl9 | -150.427 | -0.05 | +6.95 | +8.97 |
| Cl10 | -150.434 | -0.04 | +7.66 | +9.52 |
| Cl11 | -150.363 | -0.11 | +6.30 | +8.58 |
| Cl12 | -150.568 | +0.09 | +7.48 | +9.35 |
| Cl13 | -150.205 | -0.27 | +6.47 | +8.41 |
| Cl14 | -150.584 | +0.11 | +7.26 | +9.19 |
| Cl15 | -150.527 | +0.05 | +7.52 | +9.13 |
| Cl16 | -150.058 | -0.42 | +6.29 | +8.08 |
| Cl17 | -150.673 | +0.20 | +7.58 | +9.64 |
| Cl18 | -150.227 | -0.25 | +6.71 | +8.37 |
| Cl19 | -150.355 | -0.12 | +7.41 | +8.84 |
| Cl20 | -150.606 | +0.13 | +8.01 | +9.73 |
| Cl21 | -150.684 | +0.21 | +7.15 | +9.89 |
| Cl22 | -150.495 | +0.02 | +7.28 | +9.24 |
| Cl23 | -150.594 | +0.12 | +6.47 | +9.16 |
| Cl24 | -150.450 | -0.02 | +7.67 | +9.50 |
| Cl25 | -150.062 | -0.41 | +7.06 | +8.50 |
| Cl26 | -150.750 | +0.28 | +6.96 | +9.71 |
| Cl27 | -150.160 | -0.31 | +6.94 | +8.25 |
| Cl28 | -150.659 | +0.18 | +6.81 | +9.27 |

The Madelung potentials are Ewald sums over point charges at the other nuclei. A higher one binds electrons more tightly, but it leaves out the atom's own charge and the shapes of its neighbours, so it need not follow small shifts. Their energy, E = ½ Σ qV, is -4.26 eV per atom with the Bader charges and -6.93 with the nominal ones.

## Elastic constants of K2Na2Ca10Ag3HgCl28, polymorph F1

The elastic tensor says how hard the crystal is to deform in each way, and so whether it is mechanically stable, how stiff a polycrystal or a film of it would be, and how fast sound travels in it. It is found here by straining the cell a little, relaxing the atoms and reading the stress.

The values are for this polymorph's structure F1-1.

### The set-up

The calculations are in VASP, with the projector augmented-wave method, plane waves up to 600 eV and r²SCAN+rVV10. The cell has 46 atoms, and its k-mesh is 3×2×2, centred on Γ. There is no spin–orbit coupling. Every distorted cell keeps that mesh and the same Fourier grids, of which the finer is 240×300×320, so that the errors of the grids cancel between cells. VASP calculates one fixed geometry at a time, which is called a point, and a quasi-Newton optimiser outside it moves the atoms between points, with a first guess at the curvatures that it corrects as it goes. The spins are parallel, since no other order had been established for this structure in a cell of this size. The cell's moment is 1.00 μB, and the moments within the atoms' spheres are 0.36 μB on Hg.

These settings move the minimum a little, so the cell was relaxed again, from where an earlier relaxation had ended, and then the atoms alone. The points' volumes were 1172.04, 1195.64, 1171.78, 1171.78, 1171.78, 1171.78, 1171.78, 1171.78, 1171.78, 1171.78, 1171.78, 1171.78, 1171.78, 1171.78, 1171.78 and 1171.78 Å³. The second is a deliberate change, which tests the stress against the energy. A soft crystal's stress depends strongly on where its atoms sit, so the limit on forces is 3 meV/Å, or 6 after eight points. VASP's input for the last of these points was:

```
ENCUT = 600
PREC = Normal
LASPH = True
GGA_COMPAT = False
LMAXMIX = 6
LREAL = False
ISIF = 2
ALGO = Normal
EDIFF = 2.3e-06
NELM = 55
NELMIN = 14
NBANDS = 245
ISMEAR = 0
SIGMA = 0.03
NGXF = 240
NGYF = 300
NGZF = 320
NGX = 54
NGY = 80
NGZ = 80
AMIX = 0.2
AMIX_MAG = 0.6
BMIX_MAG = 0.3
AMIN = 0.03
ISPIN = 2
MAGMOM = 0.0 0.0 0.0 0.0 0.0 0.0 0.0 0.0 0.0 0.0 0.0 0.0 0.0 0.0 0.0 0.0 0.0 0.0 0.0 0.0 0.0 0.0 0.0 0.0 0.0 0.0 0.0 0.0 0.0 0.0 0.0 0.0 0.0 0.0 0.0 0.0 0.0 0.0 0.0 0.0 0.0 0.0 0.0 0.0 0.0 0.317
METAGGA = R2SCAN
LUSE_VDW = True
IVDW_NL = 2
BPARAM = 11.95
CPARAM = 0.0093
```

The run was last resumed at point 15, which starts the electrons afresh. There they settled in these cycles, whose columns are the step, the energy in eV, its change, the change of the band energy, the number of evaluations, and the residuals of the orbitals and of the density:

```
DAV:   1     0.707515478265E+04    0.70752E+04   -0.19156E+05  8512   0.175E+03
DAV:   2     0.791501602189E+03   -0.62837E+04   -0.60930E+04 11224   0.803E+02
DAV:   3    -0.505309036630E+03   -0.12968E+04   -0.12528E+04 13368   0.384E+02
DAV:   4    -0.653279175279E+03   -0.14797E+03   -0.14341E+03 13096   0.151E+02
DAV:   5    -0.668684426767E+03   -0.15405E+02   -0.15072E+02 13624   0.438E+01
DAV:   6    -0.670865733483E+03   -0.21813E+01   -0.21321E+01 13288   0.142E+01    0.406E+01
DAV:   7    -0.518727665108E+03    0.15214E+03   -0.79799E+01 10968   0.378E+01    0.276E+01
DAV:   8    -0.513007308838E+03    0.57204E+01   -0.16343E+01 14336   0.140E+01    0.249E+01
DAV:   9    -0.510164039975E+03    0.28433E+01   -0.14683E+01 12800   0.117E+01    0.171E+01
DAV:  10    -0.510718675939E+03   -0.55464E+00   -0.40280E+00 12872   0.786E+00    0.646E+00
DAV:  11    -0.510537148888E+03    0.18153E+00   -0.90132E-01 13584   0.498E+00    0.222E+00
DAV:  12    -0.510541361666E+03   -0.42128E-02   -0.18963E-01 12992   0.145E+00    0.104E+00
DAV:  13    -0.510540376108E+03    0.98556E-03   -0.17798E-02 13352   0.957E-01    0.672E-01
DAV:  14    -0.510538232082E+03    0.21440E-02   -0.12128E-02 11800   0.600E-01    0.275E-01
DAV:  15    -0.510537039359E+03    0.11927E-02   -0.47820E-03 12800   0.277E-01    0.170E-01
DAV:  16    -0.510536011022E+03    0.10283E-02   -0.26774E-03 12952   0.284E-01    0.106E-01
DAV:  17    -0.510535889074E+03    0.12195E-03   -0.26772E-03 12936   0.147E-01    0.922E-02
DAV:  18    -0.510535791657E+03    0.97417E-04   -0.48403E-04 13640   0.104E-01    0.725E-02
DAV:  19    -0.510535728514E+03    0.63143E-04   -0.76109E-05 11848   0.396E-02    0.532E-02
DAV:  20    -0.510535670969E+03    0.57546E-04   -0.26439E-04 11480   0.726E-02    0.255E-02
DAV:  21    -0.510535679742E+03   -0.87729E-05   -0.14702E-04 11488   0.330E-02    0.180E-02
DAV:  22    -0.510535682076E+03   -0.23340E-05   -0.12762E-05  9416   0.140E-02    0.137E-02
DAV:  23    -0.510535686336E+03   -0.42598E-05   -0.24592E-06  6304   0.658E-03    0.101E-02
DAV:  24    -0.510535688970E+03   -0.26343E-05   -0.24651E-06  6304   0.879E-03    0.757E-03
DAV:  25    -0.510535689414E+03   -0.44421E-06   -0.21832E-06  6216   0.790E-03
```

For each point the next listing has VASP's last cycle, its energy in eV and its stress, and then the largest force. The stress is in kbar, in the order xx, yy, zz, xy, yz, zx, and is positive in compression. Below, stresses are multiplied by −0.1, to be in GPa and positive in tension, and are put in the order xx, yy, zz, yz, xz, xy.

```
point 1
DAV:  24    -0.510534774646E+03   -0.20134E-05   -0.23548E-06  6304   0.848E-03
   1 F= -.51053477E+03 E0= -.51053477E+03  d E =-.657234E-33  mag=     1.0001
  in kB      -0.76825    -0.73674    -0.75854     0.01548    -0.03046     0.02609
  largest force 33.6 meV/Å
point 2
DAV:  13    -0.510488733250E+03   -0.23196E-07   -0.30721E-06  6656   0.110E-02
   1 F= -.51048873E+03 E0= -.51048873E+03  d E =-.305358E-39  mag=     1.0000
  in kB      -6.76472    -6.75325    -6.74553    -0.06345    -0.08309     0.00821
  largest force 45.8 meV/Å
point 3
DAV:  19    -0.510535587271E+03   -0.13921E-06   -0.11429E-06  5432   0.661E-03
   1 F= -.51053559E+03 E0= -.51053559E+03  d E =-.237541E-20  mag=     1.0000
  in kB      -0.68753    -0.68534    -0.69917     0.00096    -0.00663     0.01066
  largest force 10.9 meV/Å
point 4
DAV:  25    -0.510535602746E+03   -0.30325E-06   -0.20729E-06  6208   0.777E-03
   1 F= -.51053560E+03 E0= -.51053560E+03  d E =-.134577E-35  mag=     1.0000
  in kB      -0.72843    -0.73217    -0.75260    -0.00379    -0.01095     0.00885
  largest force 9.5 meV/Å
point 5
DAV:   8    -0.510535682314E+03   -0.43802E-06   -0.56120E-06  6816   0.129E-02
   1 F= -.51053568E+03 E0= -.51053568E+03  d E =-.135097E-31  mag=     1.0000
  in kB      -0.79883    -0.80901    -0.83517    -0.00958    -0.00907     0.01116
  largest force 6.8 meV/Å
point 6
DAV:  11    -0.510534432297E+03    0.85340E-07   -0.64057E-06  7464   0.117E-02
   1 F= -.51053443E+03 E0= -.51053443E+03  d E =-.409854E-22  mag=     1.0000
  in kB      -0.84303    -0.87596    -0.95068    -0.03746     0.00257     0.04338
  largest force 34.4 meV/Å
point 7
DAV:  11    -0.510535673083E+03    0.75390E-06   -0.45059E-06  6376   0.112E-02
   1 F= -.51053567E+03 E0= -.51053567E+03  d E =-.125124E-21  mag=     1.0000
  in kB      -0.80158    -0.81353    -0.84762    -0.01466    -0.00831     0.01641
  largest force 4.9 meV/Å
point 8
DAV:  14    -0.510535308010E+03   -0.26797E-07   -0.36753E-07  4856   0.347E-03
   1 F= -.51053531E+03 E0= -.51053531E+03  d E =-.999255E-21  mag=     1.0000
  in kB      -0.78222    -0.78625    -0.85009    -0.03494    -0.01541     0.04891
  largest force 15.1 meV/Å
point 9
DAV:  14    -0.510535636459E+03   -0.26863E-07   -0.54272E-07  4760   0.417E-03
   1 F= -.51053564E+03 E0= -.51053564E+03  d E =-.442497E-20  mag=     1.0000
  in kB      -0.78003    -0.78465    -0.82721    -0.01817    -0.00775     0.02439
  largest force 3.0 meV/Å
point 10
DAV:  14    -0.510535598652E+03   -0.12864E-07   -0.13355E-07  4376   0.242E-03
   1 F= -.51053560E+03 E0= -.51053560E+03  d E =-.788533E-20  mag=     1.0000
  in kB      -0.77695    -0.79207    -0.83418    -0.02576    -0.01483     0.04110
  largest force 5.4 meV/Å
point 11
DAV:  14    -0.510535642648E+03   -0.17470E-07   -0.13250E-07  4352   0.205E-03
   1 F= -.51053564E+03 E0= -.51053564E+03  d E =-.117857E-19  mag=     1.0000
  in kB      -0.77666    -0.78552    -0.82616    -0.02216    -0.01199     0.03078
  largest force 3.1 meV/Å
point 12
DAV:  25    -0.510535636801E+03   -0.30599E-06   -0.20995E-06  6184   0.780E-03
   1 F= -.51053564E+03 E0= -.51053564E+03  d E =-.208784E-33  mag=     1.0000
  in kB      -0.75732    -0.76093    -0.80481    -0.01850    -0.00460     0.02728
  largest force 5.1 meV/Å
point 13
DAV:  14    -0.510535688654E+03   -0.35325E-07   -0.29655E-07  5120   0.321E-03
   1 F= -.51053569E+03 E0= -.51053569E+03  d E =-.348653E-29  mag=     1.0000
  in kB      -0.79875    -0.80794    -0.82459    -0.01371    -0.00448     0.01900
  largest force 4.8 meV/Å
point 14
DAV:  14    -0.510535688921E+03   -0.13977E-07   -0.15276E-07  4736   0.231E-03
   1 F= -.51053569E+03 E0= -.51053569E+03  d E =-.498300E-24  mag=     1.0000
  in kB      -0.78861    -0.79567    -0.82387    -0.01736    -0.01020     0.02085
  largest force 4.0 meV/Å
point 15
DAV:  25    -0.510535689414E+03   -0.44421E-06   -0.21832E-06  6216   0.790E-03
   1 F= -.51053569E+03 E0= -.51053569E+03  d E =-.109348E-34  mag=     1.0000
  in kB      -0.76616    -0.77203    -0.80050    -0.01753    -0.00706     0.02348
  largest force 1.9 meV/Å
point 16
DAV:  14    -0.510535688943E+03    0.13657E-07   -0.12936E-08  5120   0.642E-04
   1 F= -.51053569E+03 E0= -.51053569E+03  d E =-.143459E-28  mag=     1.0000
  in kB      -0.78903    -0.79582    -0.82414    -0.01733    -0.00990     0.02104
  largest force 1.6 meV/Å
```

The last point's cell, and its atoms' positions in Å and forces in eV/Å, follow. The atoms are in the order 2 Na, 28 Cl, 2 K, 10 Ca, 3 Ag and 1 Hg.

```
  volume of cell :     1171.78
      direct lattice vectors                 reciprocal lattice vectors
     8.744774100  0.000102100  0.002018000     0.114349845  0.019498939  0.017068345
    -1.988903700 11.665682800 -0.002203000    -0.000007351  0.085725458  0.027519338
    -1.085766600 -3.687550300 11.486793500    -0.000020090  0.000013015  0.087058776

 POSITION                                       TOTAL-FORCE (eV/Angst)
 -----------------------------------------------------------------------------------
      5.44866     -1.19044      4.50057        -0.000087      0.000008     -0.000114
      2.71187     -3.65407     11.42091        -0.000593     -0.000069      0.000230
      2.54578      4.09379      8.57864        -0.000622     -0.000864      0.000166
      4.20738      5.69880      0.26672         0.000468      0.000619     -0.001406
      2.50799     -1.23471      9.63734         0.000429      0.001023     -0.000585
      0.79490      5.41432      2.12849         0.000932     -0.000012      0.000215
      6.84111      2.93889      0.10973        -0.000354     -0.000521     -0.000469
     -0.19193      7.39674      5.07555        -0.000467      0.000743     -0.000386
      2.72634     -1.03717      3.56295        -0.000032      0.000386     -0.000198
     -0.36039      7.21288      8.54210        -0.001135     -0.000287      0.000255
      6.13241      9.98820      5.08420         0.000113     -0.000153      0.000003
      5.04080      6.52486      6.72387         0.000302      0.000008      0.000366
     -1.08192      3.71470      6.63101        -0.000267      0.000030      0.000568
      3.56146      2.24540      1.87228         0.000150     -0.000328      0.000403
     -0.19411      1.89747      9.83334         0.000715      0.000620     -0.000356
      3.46775      7.88281      3.29397        -0.000116      0.000341     -0.000301
     -0.84433     -1.71766      8.56204        -0.000574     -0.000977      0.000376
      0.99154     -0.06703      0.23822        -0.000427      0.000115     -0.000506
      5.89178      4.63923      9.58832         0.000217      0.000518     -0.000073
      6.11297     -0.38283      1.99393        -0.000300      0.000402      0.000162
      1.51275      8.92476      0.11284         0.000109     -0.000230     -0.000262
      5.15732      1.54633      5.08060        -0.000489      0.000112     -0.000660
      6.05331      4.81732      3.48111         0.000687     -0.000305      0.000172
      4.99793      1.35997      8.52538        -0.000867     -0.000265      0.000224
      2.76239      4.13984      5.11914         0.001086     -0.000709      0.000054
      1.64026      0.68128      6.71218         0.000447      0.000011     -0.000058
      2.26156      9.50917      6.65834        -0.000449      0.000647      0.000435
      6.95407      8.23229      1.92725        -0.000171      0.000180      0.000088
      3.15555      7.71839      9.86492         0.001015      0.000311     -0.000242
      0.06112      2.00214      3.28354         0.000072     -0.000108     -0.000044
      1.12465      3.00162      0.15680        -0.000038     -0.000013      0.000532
      4.52890      8.77180      0.14351        -0.000099     -0.000075      0.000427
      5.92250      7.39122      4.33136        -0.000023      0.000030      0.000062
      2.37741      1.46757      9.22235        -0.000041      0.000099     -0.000659
      1.54896     -2.07766      6.93703        -0.000125      0.000403     -0.000492
     -0.13980      4.50074      9.02776        -0.000361     -0.000500      0.000196
      6.18303      2.22460      2.62659        -0.000251     -0.000252      0.000613
      2.51531      1.55845      4.31143         0.000469      0.000165     -0.000050
      5.75762      7.34061      9.26586        -0.000313     -0.000017     -0.000108
      4.93763      3.76399      6.96509         0.000148     -0.000162     -0.000487
      5.21225     -1.35782      8.99226        -0.000669     -0.000171     -0.000280
      0.84902      8.08311      2.59703        -0.000141     -0.000170      0.000131
      0.09262      4.65069      4.55956         0.001065      0.000020      0.000670
      3.40951      5.03864      2.67974         0.000710     -0.000171     -0.000011
      0.00873     -0.72614      2.59773        -0.000272      0.000042      0.000649
      7.10108      5.80888      0.13071         0.000148     -0.000471      0.000749
 -----------------------------------------------------------------------------------
    total drift:                                0.005511      0.007029      0.002848
```

This is the unstrained structure of polymorph F1. Reduced by its symmetry, with the conventional cell in Å and degrees and one atom of each site, it is:

```
P1; a 8.745, b 11.834, c 12.113, α 106.6, β 95.1, γ 99.7
K 0.190 0.262 0.014
K 0.691 0.756 0.013
Na 0.677 0.022 0.392
Na 0.434 0.001 0.994
Ca 0.895 0.753 0.377
Ca 0.458 0.380 0.803
Ca 0.255 0.013 0.604
Ca 0.226 0.634 0.786
Ca 0.795 0.263 0.229
Ca 0.392 0.252 0.375
Ca 0.960 0.884 0.807
Ca 0.757 0.514 0.606
Ca 0.723 0.131 0.783
Ca 0.299 0.764 0.226
Ag 0.179 0.524 0.397
Ag 0.534 0.506 0.233
Ag 0.031 0.009 0.226
Hg 0.928 0.502 0.011
Cl 0.517 0.587 0.747
Cl 0.597 0.496 0.023
Cl 0.427 0.159 0.839
Cl 0.233 0.523 0.185
Cl 0.841 0.255 0.009
Cl 0.209 0.774 0.442
Cl 0.352 0.009 0.310
Cl 0.245 0.853 0.744
Cl 0.983 0.996 0.443
Cl 0.818 0.744 0.585
Cl 0.062 0.501 0.577
Cl 0.483 0.244 0.163
Cl 0.183 0.433 0.856
Cl 0.606 0.766 0.287
Cl 0.016 0.088 0.745
Cl 0.116 0.001 0.021
Cl 0.928 0.662 0.835
Cl 0.726 0.022 0.173
Cl 0.349 0.768 0.010
Cl 0.707 0.272 0.442
Cl 0.846 0.509 0.303
Cl 0.744 0.351 0.742
Cl 0.484 0.496 0.446
Cl 0.315 0.243 0.584
Cl 0.558 0.998 0.580
Cl 0.989 0.759 0.168
Cl 0.680 0.933 0.859
Cl 0.102 0.262 0.286
K has 8 Cl at 3.02–3.45 Å; Na has 6 or 7 Cl at 2.65–3.18 Å; Ca has 6 or 7 Cl at 2.65–2.99 Å; Ag has 6 Cl at 2.56–2.99 Å; Hg has 7 Cl at 2.88–3.34 Å.
```

Tensors and directions refer to the frame that has x along a and y in the plane of a and b. In it the conventional cell's vectors, in Å, are:

```
a = 8.7448 0.0001 0.0020
b = -1.9889 11.6657 -0.0022
c = -1.0858 -3.6876 11.4868
```

### The strained cells

Hooke's law in Voigt's notation is σ = C ε, where the indices 1 to 6 stand for xx, yy, zz, yz, xz and xy, and a shear is the engineering strain, twice the tensor's entry. The symmetry of this cell leaves 21 independent constants. Each strain gives six stresses, and 6 strains fix them all. Each is taken with both signs, and half the difference of the two stresses is used, which cancels the stress at rest and the term of second order. In each run the first point has the atoms carried along by the strain, and the later ones relax them at a fixed cell. The last geometry is calculated again, from its own orbitals, since the stress settles later than the energy. The forces' change between such repeats is their noise, and can take them a little over the limit.

Strain 1 is ε₁ = 1%.

```
point 1
DAV:  25    -0.510507839705E+03   -0.35546E-06   -0.19586E-06  6216   0.802E-03
   1 F= -.51050784E+03 E0= -.51050784E+03  d E =-.450149E-19  mag=     1.0000
  in kB      -8.18921    -2.58096    -3.09783     0.33944     0.02710    -0.04180
  largest force 75.9 meV/Å
point 2
DAV:  11    -0.510516303482E+03    0.24308E-06   -0.19136E-06  6272   0.904E-03
   1 F= -.51051630E+03 E0= -.51051630E+03  d E =-.319996E-28  mag=     1.0000
  in kB      -5.86427    -2.49668    -3.11208     0.10591     0.01182    -0.15374
  largest force 10.8 meV/Å
point 3
DAV:   8    -0.510516437356E+03   -0.91988E-06   -0.71039E-06  7912   0.122E-02
   1 F= -.51051644E+03 E0= -.51051644E+03  d E =-.151160E-21  mag=     1.0000
  in kB      -5.97152    -2.44157    -3.05606     0.12591    -0.01051    -0.16073
  largest force 9.0 meV/Å
point 4
DAV:   7    -0.510516427216E+03    0.12414E-06   -0.11873E-05  7528   0.131E-02
   1 F= -.51051643E+03 E0= -.51051643E+03  d E =-.300101E-21  mag=     1.0000
  in kB      -6.03948    -2.42429    -3.03756     0.15034    -0.01075    -0.15122
  largest force 14.6 meV/Å
point 5
DAV:  14    -0.510516459707E+03   -0.14377E-07   -0.19578E-07  4728   0.242E-03
   1 F= -.51051646E+03 E0= -.51051646E+03  d E =-.165172E-20  mag=     1.0000
  in kB      -6.00574    -2.44861    -3.06126     0.14309    -0.00510    -0.14732
  largest force 5.0 meV/Å
point 6
DAV:  14    -0.510516489127E+03   -0.40811E-07   -0.18586E-07  4480   0.281E-03
   1 F= -.51051649E+03 E0= -.51051649E+03  d E =-.146956E-20  mag=     1.0000
  in kB      -5.94939    -2.46297    -3.06249     0.13354    -0.00202    -0.15922
  largest force 3.9 meV/Å
point 7
DAV:  14    -0.510516506267E+03    0.35288E-08   -0.97200E-08  4376   0.181E-03
   1 F= -.51051651E+03 E0= -.51051651E+03  d E =-.121469E-20  mag=     1.0000
  in kB      -5.96772    -2.45512    -3.04789     0.14038    -0.00240    -0.16268
  largest force 2.1 meV/Å
point 8
DAV:  14    -0.510516506250E+03   -0.11569E-08   -0.52368E-09  4352   0.371E-04
   1 F= -.51051651E+03 E0= -.51051651E+03  d E =-.131776E-20  mag=     1.0000
  in kB      -5.96792    -2.45495    -3.04791     0.14038    -0.00248    -0.16276
  largest force 2.1 meV/Å
```

The last point's cell, positions and forces are:

```
  volume of cell :     1183.50
      direct lattice vectors                 reciprocal lattice vectors
     8.832221800  0.000102100  0.002018000     0.113217669  0.019498938  0.017068346
    -2.008792700 11.665682800 -0.002203000    -0.000007279  0.085725458  0.027519338
    -1.096624300 -3.687550300 11.486793500    -0.000019891  0.000013015  0.087058776

 POSITION                                       TOTAL-FORCE (eV/Angst)
 -----------------------------------------------------------------------------------
      5.49660     -1.19490      4.51365        -0.000280      0.000248     -0.000417
      0.70766      8.00038     11.39089         0.000553     -0.000948      0.000009
      2.56083      4.09785      8.57609         0.000123     -0.000013     -0.000052
      4.26810      5.69569      0.26638         0.000347      0.000191      0.000207
      2.53677     -1.23370      9.63529        -0.000168      0.000006     -0.000073
      0.81837      5.41215      2.14277         0.000181      0.000028     -0.000222
      6.92468      2.93985      0.11135         0.000344      0.000044      0.000169
     -0.21596      7.40154      5.07376         0.000323      0.000044      0.000200
      2.75494     -1.03611      3.55926         0.000292     -0.000013     -0.000162
     -0.38421      7.21481      8.55200         0.000239     -0.000099     -0.000060
      6.19305      9.99070      5.08094        -0.000048      0.000172     -0.000276
      5.09868      6.52875      6.71874         0.000005     -0.000123     -0.000067
     -1.11186      3.72969      6.62695         0.000311      0.000149     -0.000135
      3.61444      2.24114      1.86455        -0.000067     -0.000139      0.000092
     -0.17556      1.89617      9.83768        -0.000050     -0.000039     -0.000165
      3.50197      7.87995      3.29745         0.000327      0.000329     -0.000179
     -0.86568     -1.71752      8.56306         0.000215     -0.000052     -0.000096
      1.00113     -0.07477      0.24121        -0.000234      0.000027     -0.000042
      5.95518      4.63625      9.58485        -0.000125      0.000184      0.000086
      6.19047     -0.38593      2.00998         0.000192     -0.000251     -0.000088
      1.53972      8.91735      0.11390         0.000159      0.000102      0.000051
      5.18956      1.55361      5.07695         0.000386      0.000007     -0.000027
      6.11473      4.81927      3.47324        -0.000104     -0.000012     -0.000235
      5.03013      1.36230      8.52911         0.000364     -0.000040     -0.000042
      2.79323      4.14446      5.11025        -0.000012     -0.000096      0.000279
      1.66765      0.68503      6.70635        -0.000056      0.000067     -0.000106
      2.25941      9.51307      6.66465         0.000467      0.000125      0.000021
      7.04075      8.23064      1.92064        -0.000364     -0.000016     -0.000221
      3.19992      7.71947      9.86882        -0.000048     -0.000021      0.000154
      0.06185      2.00097      3.28712        -0.000003     -0.000017      0.000214
      1.13689      2.99628      0.16369         0.000344     -0.000102      0.000038
      4.57355      8.76977      0.15110         0.000042      0.000239      0.000257
      5.98032      7.39544      4.31880        -0.000214      0.000275      0.000028
      2.40237      1.47183      9.22357        -0.000306      0.000343      0.000004
      1.55715     -2.07340      6.93934        -0.000173      0.000121     -0.000104
     -0.14557      4.49507      9.02635        -0.000267      0.000194      0.000064
      6.24947      2.22246      2.63026         0.000258     -0.000468     -0.000058
      2.54025      1.56406      4.29696         0.000035      0.000179     -0.000173
      5.81009      7.34056      9.26775        -0.000348      0.000178      0.000277
      4.98164      3.76821      6.96461        -0.000330      0.000047     -0.000041
      5.25970     -1.35902      8.99335        -0.000121      0.000234     -0.000185
      0.86242      8.08155      2.60411         0.000220      0.000127      0.000334
      0.10030      4.64413      4.56543        -0.000057     -0.000567      0.001396
      3.45154      5.03814      2.67305         0.000067     -0.000078      0.000133
      0.00891     -0.72690      2.60062        -0.000426      0.000122     -0.000794
      7.17429      5.80531      0.13523        -0.001988     -0.000687      0.000009
 -----------------------------------------------------------------------------------
    total drift:                               -0.007773     -0.005793      0.004382
```

Strain 1 reversed is ε₁ = −1%.

```
point 1
DAV:  22    -0.510505874589E+03   -0.22206E-05   -0.99219E-06  8664   0.134E-02
   1 F= -.51050587E+03 E0= -.51050587E+03  d E =-.126878E-26  mag=     1.0002
  in kB       7.49468     1.10651     1.66431    -0.42883    -0.04924     0.11287
  largest force 84.2 meV/Å
point 2
DAV:  11    -0.510514777914E+03    0.30971E-06   -0.17305E-06  6176   0.744E-03
   1 F= -.51051478E+03 E0= -.51051478E+03  d E =-.116348E-34  mag=     1.0000
  in kB       4.79720     1.03325     1.66759    -0.14503    -0.02803     0.21265
  largest force 13.9 meV/Å
point 3
DAV:   9    -0.510514821113E+03    0.67947E-06   -0.30887E-06  6560   0.120E-02
   1 F= -.51051482E+03 E0= -.51051482E+03  d E =-.839979E-27  mag=     1.0000
  in kB       4.85874     0.98347     1.62656    -0.16514    -0.05595     0.22947
  largest force 13.9 meV/Å
point 4
DAV:  10    -0.510514835518E+03    0.12138E-06   -0.40824E-06  6112   0.873E-03
   1 F= -.51051484E+03 E0= -.51051484E+03  d E =-.101098E-23  mag=     1.0000
  in kB       4.91370     1.01355     1.64985    -0.17618    -0.06088     0.22473
  largest force 20.1 meV/Å
point 5
DAV:  14    -0.510514879761E+03   -0.21631E-07   -0.33541E-07  4736   0.340E-03
   1 F= -.51051488E+03 E0= -.51051488E+03  d E =-.132892E-22  mag=     1.0000
  in kB       4.90597     1.02742     1.64799    -0.17142    -0.04209     0.21534
  largest force 11.8 meV/Å
point 6
DAV:  14    -0.510514875208E+03   -0.55064E-07   -0.46347E-07  4736   0.363E-03
   1 F= -.51051488E+03 E0= -.51051488E+03  d E =-.378668E-22  mag=     1.0000
  in kB       4.89271     0.99829     1.65802    -0.15937    -0.03430     0.21938
  largest force 12.4 meV/Å
point 7
DAV:  14    -0.510514918464E+03   -0.11481E-07   -0.25160E-07  4400   0.276E-03
   1 F= -.51051492E+03 E0= -.51051492E+03  d E =-.171531E-21  mag=     1.0000
  in kB       4.87387     0.99586     1.64675    -0.16482    -0.04738     0.22720
  largest force 7.6 meV/Å
point 8
DAV:  14    -0.510514943322E+03    0.15789E-07   -0.13888E-07  4352   0.246E-03
   1 F= -.51051494E+03 E0= -.51051494E+03  d E =-.713604E-21  mag=     1.0000
  in kB       4.90068     1.00145     1.63911    -0.17347    -0.04669     0.21876
  largest force 5.8 meV/Å
point 9
DAV:  14    -0.510514939540E+03   -0.46784E-08   -0.19735E-07  4352   0.227E-03
   1 F= -.51051494E+03 E0= -.51051494E+03  d E =-.267765E-20  mag=     1.0000
  in kB       4.90747     1.00408     1.63664    -0.17219    -0.04288     0.22265
  largest force 5.4 meV/Å
point 10
DAV:  14    -0.510514939591E+03   -0.28158E-08   -0.47692E-09  4352   0.350E-04
   1 F= -.51051494E+03 E0= -.51051494E+03  d E =-.921433E-20  mag=     1.0000
  in kB       4.90632     1.00308     1.63571    -0.17214    -0.04309     0.22242
  largest force 5.2 meV/Å
```

The last point's cell, positions and forces are:

```
  volume of cell :     1160.06
      direct lattice vectors                 reciprocal lattice vectors
     8.657326400  0.000102100  0.002018000     0.115504894  0.019498939  0.017068345
    -1.969014700 11.665682800 -0.002203000    -0.000007426  0.085725458  0.027519338
    -1.074908900 -3.687550300 11.486793500    -0.000020293  0.000013015  0.087058776

 POSITION                                       TOTAL-FORCE (eV/Angst)
 -----------------------------------------------------------------------------------
      5.39574     -1.18894      4.49302         0.000537      0.000605      0.000596
      2.68659     -3.65028     11.42989         0.000767     -0.004456     -0.002628
      2.53060      4.09077      8.57917         0.000245      0.000128     -0.000136
      4.15028      5.70622      0.26418        -0.000309      0.000216     -0.001055
      2.47689     -1.23323      9.63922        -0.000575     -0.000032     -0.000183
      0.77878      5.41746      2.11486         0.000080      0.000117      0.000602
      6.75584      2.94077      0.10888         0.000205     -0.000208     -0.000639
     -0.16712      7.39280      5.07828         0.000534      0.000264      0.000868
      2.69584     -1.03860      3.56823        -0.000341     -0.000095      0.000435
     -0.33957      7.21184      8.53461         0.000521     -0.000110     -0.000400
      6.07043      9.98367      5.09085         0.000072     -0.000279      0.000827
      4.98314      6.51926      6.72832         0.000087      0.000118      0.000500
     -1.04868      3.70153      6.63323         0.000582      0.000075      0.000426
      3.50861      2.24650      1.87776        -0.000386     -0.000190     -0.000788
     -0.21012      1.89933      9.82867        -0.000094      0.000015     -0.000404
      3.43486      7.88522      3.29130        -0.000256      0.000282      0.000346
     -0.82573     -1.71864      8.56261         0.000258     -0.000172      0.000052
      0.97243     -0.05944      0.23538        -0.000113      0.000405     -0.000658
      5.82878      4.64157      9.59123        -0.000449      0.000253     -0.000209
      6.03660     -0.38225      1.98414        -0.000118     -0.000203     -0.000352
      1.48374      8.93008      0.11159         0.000035      0.000185     -0.000681
      5.12654      1.53839      5.08364         0.000239      0.000096      0.000753
      5.99748      4.81484      3.48652         0.000414      0.000106      0.000690
      4.96576      1.35713      8.51992         0.000522     -0.000115     -0.000109
      2.73782      4.13492      5.12534         0.000177      0.000279      0.000651
      1.61367      0.67859      6.71663         0.000219      0.000263      0.000586
      2.26174      9.50334      6.65581         0.000070     -0.000179      0.000508
      6.86842      8.23500      1.93550        -0.000226      0.000460      0.000048
      3.10917      7.71857      9.86340        -0.000887      0.000027     -0.000294
      0.06235      2.00564      3.27899         0.000194      0.001013      0.000562
      1.11061      3.00808      0.15090         0.000180      0.000322     -0.000236
      4.48381      8.77747      0.13831         0.000102      0.000155     -0.000277
      5.86582      7.38577      4.34418         0.000156      0.000203      0.000152
      2.35386      1.46535      9.21963        -0.000108      0.000052      0.000042
      1.53913     -2.08002      6.93460        -0.000479     -0.000048      0.000262
     -0.13403      4.50570      9.02841        -0.000208      0.000129      0.000141
      6.11647      2.22423      2.62214         0.000002      0.000281     -0.000197
      2.49212      1.55332      4.32454         0.000280      0.000176      0.000105
      5.70087      7.33971      9.26273         0.000004     -0.000212     -0.000196
      4.89685      3.75795      6.96461        -0.000527      0.000315      0.000080
      5.16286     -1.35585      8.99367        -0.000221      0.000483      0.000547
      0.83675      8.08473      2.59139        -0.000338      0.000399     -0.000540
      0.09264      4.65959      4.55418         0.000246     -0.000746      0.001848
      3.37598      5.03648      2.68232        -0.000746     -0.000632     -0.000646
      0.00649     -0.72328      2.60041         0.000343     -0.000214     -0.000674
      7.03163      5.81468      0.13111        -0.000687      0.000470     -0.000328
 -----------------------------------------------------------------------------------
    total drift:                                0.002338      0.000977     -0.000468
```

Strain 2 is ε₂ = 1%.

```
point 1
DAV:  25    -0.510508379561E+03   -0.45358E-06   -0.22029E-06  6176   0.792E-03
   1 F= -.51050838E+03 E0= -.51050838E+03  d E =-.413629E-36  mag=     1.0000
  in kB      -2.57060    -8.08506    -3.00210     0.12061    -0.08820     0.03860
  largest force 76.4 meV/Å
point 2
DAV:  11    -0.510517706107E+03    0.19069E-05   -0.43545E-06  6832   0.123E-02
   1 F= -.51051771E+03 E0= -.51051771E+03  d E =-.249365E-29  mag=     1.0000
  in kB      -2.53735    -5.53272    -2.94710     0.05305    -0.13358    -0.08903
  largest force 14.1 meV/Å
point 3
DAV:  10    -0.510517832154E+03   -0.46196E-06   -0.68615E-06  7312   0.102E-02
   1 F= -.51051783E+03 E0= -.51051783E+03  d E =-.305560E-29  mag=     1.0000
  in kB      -2.40750    -5.62370    -2.81089     0.05695    -0.18376    -0.09484
  largest force 14.7 meV/Å
point 4
DAV:  10    -0.510517982706E+03    0.65874E-06   -0.40244E-06  6112   0.114E-02
   1 F= -.51051798E+03 E0= -.51051798E+03  d E =-.762342E-25  mag=     1.0000
  in kB      -2.40642    -5.65892    -2.80346     0.06050    -0.16377    -0.10911
  largest force 13.8 meV/Å
point 5
DAV:  14    -0.510517870574E+03    0.47369E-06   -0.35205E-07  4736   0.409E-03
   1 F= -.51051787E+03 E0= -.51051787E+03  d E =-.238842E-20  mag=     1.0000
  in kB      -2.45385    -5.64486    -2.86970     0.05068    -0.15000    -0.08314
  largest force 10.8 meV/Å
point 6
DAV:  25    -0.510517870942E+03   -0.20747E-06   -0.21431E-06  6176   0.811E-03
   1 F= -.51051787E+03 E0= -.51051787E+03  d E =-.653861E-35  mag=     1.0000
  in kB      -2.42701    -5.61561    -2.84304     0.05051    -0.14750    -0.08010
  largest force 10.7 meV/Å
point 7
DAV:  14    -0.510517909205E+03    0.33251E-07   -0.67288E-07  5128   0.586E-03
   1 F= -.51051791E+03 E0= -.51051791E+03  d E =-.156946E-25  mag=     1.0000
  in kB      -2.44308    -5.63830    -2.80871     0.06755    -0.17296    -0.10387
  largest force 13.8 meV/Å
point 8
DAV:  14    -0.510517910765E+03    0.10445E-06   -0.46426E-07  4760   0.427E-03
   1 F= -.51051791E+03 E0= -.51051791E+03  d E =-.388239E-23  mag=     1.0000
  in kB      -2.43140    -5.58867    -2.79877     0.06783    -0.16181    -0.11854
  largest force 8.8 meV/Å
point 9
DAV:  14    -0.510517823122E+03    0.86889E-07   -0.31818E-07  4736   0.340E-03
   1 F= -.51051782E+03 E0= -.51051782E+03  d E =-.142257E-21  mag=     1.0000
  in kB      -2.42219    -5.55660    -2.80056     0.05915    -0.14903    -0.11812
  largest force 11.7 meV/Å
point 10
DAV:  14    -0.510517980174E+03   -0.28587E-07   -0.29891E-07  4472   0.316E-03
   1 F= -.51051798E+03 E0= -.51051798E+03  d E =-.297671E-21  mag=     1.0000
  in kB      -2.41929    -5.56992    -2.81169     0.05747    -0.15195    -0.11221
  largest force 5.7 meV/Å
point 11
DAV:  14    -0.510517980252E+03   -0.10477E-08   -0.84514E-09  4352   0.441E-04
   1 F= -.51051798E+03 E0= -.51051798E+03  d E =-.583438E-21  mag=     1.0000
  in kB      -2.41835    -5.56869    -2.81047     0.05743    -0.15179    -0.11221
  largest force 6.3 meV/Å
```

The last point's cell, positions and forces are:

```
  volume of cell :     1183.50
      direct lattice vectors                 reciprocal lattice vectors
     8.744774100  0.000103100  0.002018000     0.114349845  0.019305880  0.017068345
    -1.988903700 11.782339600 -0.002203000    -0.000007351  0.084876692  0.027519338
    -1.085766600 -3.724425800 11.486793500    -0.000020090  0.000012886  0.087058776

 POSITION                                       TOTAL-FORCE (eV/Angst)
 -----------------------------------------------------------------------------------
      5.45938     -1.21082      4.49302         0.000577     -0.000689     -0.000817
      0.69968      8.08307     11.40175        -0.001585     -0.000597     -0.000810
      2.53920      4.11845      8.57856         0.000377     -0.000210     -0.000137
      4.20242      5.77337      0.26163        -0.000937     -0.000656     -0.000284
      2.49874     -1.22954      9.63508         0.000447     -0.000705      0.000051
      0.81075      5.48242      2.13939         0.000410     -0.000426      0.001076
      6.83656      2.99074      0.11498        -0.000146     -0.001530     -0.000235
     -0.18571      7.47104      5.08126        -0.000079      0.000043      0.000220
      2.72956     -1.05122      3.54968         0.000185      0.000243      0.000269
     -0.36769      7.28702      8.55171         0.000830     -0.000173     -0.000341
      6.14105     10.05414      5.07724        -0.000037      0.000141      0.000314
      5.03450      6.56793      6.71753         0.000213     -0.000020      0.000322
     -1.07937      3.77702      6.62938         0.000382     -0.000571     -0.000221
      3.56804      2.25932      1.87076        -0.000041     -0.000291      0.000103
     -0.20004      1.94016      9.84045         0.001099     -0.000249     -0.000750
      3.47654      7.96376      3.28983        -0.000247     -0.000426     -0.000011
     -0.85235     -1.75335      8.56307         0.000433     -0.000281     -0.000043
      0.97485     -0.05579      0.23399         0.000902      0.000358     -0.000352
      5.88487      4.70058      9.58742         0.000356      0.000120     -0.000540
      6.13425     -0.37149      2.00226         0.001039     -0.000799     -0.000495
      1.50825      9.02633      0.11842         0.000259      0.000130     -0.000408
      5.16578      1.55753      5.08292        -0.000066     -0.000320      0.000249
      6.05604      4.86068      3.47156         0.000054     -0.000124      0.000928
      4.99071      1.37580      8.53040         0.000313     -0.000308     -0.000580
      2.77062      4.14535      5.10867         0.000067     -0.000053      0.000406
      1.63466      0.66659      6.70689        -0.000073     -0.000275      0.000130
      4.24918     -2.15654      6.66311         0.000325     -0.000245     -0.000103
      6.96104      8.30795      1.92807        -0.001359      0.001789      0.000949
      3.14665      7.82061      9.86873         0.000412     -0.000421     -0.000075
      0.07153      2.02466      3.28185         0.000140     -0.000100     -0.000037
      1.12066      3.03593      0.16605        -0.000110     -0.000108     -0.000143
      4.52645      8.87023      0.15237         0.000671     -0.000335     -0.000212
      5.92838      7.44669      4.32882         0.000598     -0.000522     -0.000617
      2.36587      1.48337      9.21495        -0.000711      0.000484      0.000436
      1.54645     -2.10184      6.94266        -0.000239      0.000135      0.000126
     -0.14448      4.55528      9.03559        -0.000494     -0.000253      0.000633
      6.19050      2.24515      2.63138         0.000349     -0.000025     -0.000262
      2.52336      1.55359      4.30942         0.000614     -0.000391      0.000142
      5.74331      7.41240      9.25848         0.000085      0.000341      0.000269
      4.93713      3.79727      6.96796        -0.000139      0.000180      0.000656
      5.20672     -1.35941      9.00121         0.000108      0.000849      0.000602
      0.85471      8.16311      2.60527        -0.000085     -0.001232     -0.000402
      0.10316      4.70042      4.55503        -0.002179      0.000045     -0.000843
      3.42130      5.06676      2.67009        -0.000906      0.005934      0.002000
      0.02391     -0.74153      2.60096        -0.002836      0.001359     -0.000802
      7.08863      5.87011      0.13444         0.001024      0.000183     -0.000361
 -----------------------------------------------------------------------------------
    total drift:                                0.000626     -0.012710     -0.009374
```

Strain 2 reversed is ε₂ = −1%.

```
point 1
DAV:  22    -0.510506196272E+03   -0.22868E-05   -0.10974E-05  9096   0.138E-02
   1 F= -.51050620E+03 E0= -.51050620E+03  d E =-.299681E-29  mag=     1.0002
  in kB       1.11763     7.38593     1.56319    -0.15079     0.10220     0.00505
  largest force 85.2 meV/Å
point 2
DAV:  13    -0.510516174641E+03   -0.33443E-06   -0.45916E-06  6720   0.109E-02
   1 F= -.51051617E+03 E0= -.51051617E+03  d E =-.116194E-27  mag=     1.0000
  in kB       1.04692     4.42764     1.43044    -0.06865     0.13097     0.14956
  largest force 11.4 meV/Å
point 3
DAV:   8    -0.510516283805E+03   -0.13951E-05   -0.50555E-06  7040   0.973E-03
   1 F= -.51051628E+03 E0= -.51051628E+03  d E =-.309547E-21  mag=     1.0000
  in kB       1.00534     4.40915     1.33377    -0.06726     0.12343     0.16627
  largest force 8.0 meV/Å
point 4
DAV:   7    -0.510516311596E+03   -0.69500E-06   -0.79108E-06  7296   0.114E-02
   1 F= -.51051631E+03 E0= -.51051631E+03  d E =-.126513E-20  mag=     1.0000
  in kB       1.00077     4.45867     1.35167    -0.06629     0.12393     0.17051
  largest force 9.6 meV/Å
point 5
DAV:  14    -0.510516301621E+03    0.52292E-07   -0.27431E-07  4736   0.278E-03
   1 F= -.51051630E+03 E0= -.51051630E+03  d E =-.255664E-21  mag=     1.0000
  in kB       1.00375     4.51609     1.39741    -0.06853     0.13179     0.15323
  largest force 5.6 meV/Å
point 6
DAV:  14    -0.510516358277E+03   -0.51943E-07   -0.18949E-07  4568   0.276E-03
   1 F= -.51051636E+03 E0= -.51051636E+03  d E =-.294960E-20  mag=     1.0000
  in kB       1.02917     4.46317     1.39229    -0.07048     0.12594     0.15272
  largest force 2.2 meV/Å
point 7
DAV:  14    -0.510516358359E+03   -0.56025E-09   -0.59452E-09  4352   0.345E-04
   1 F= -.51051636E+03 E0= -.51051636E+03  d E =-.492723E-20  mag=     1.0000
  in kB       1.02845     4.46156     1.39096    -0.07041     0.12646     0.15346
  largest force 2.3 meV/Å
```

The last point's cell, positions and forces are:

```
  volume of cell :     1160.06
      direct lattice vectors                 reciprocal lattice vectors
     8.744774100  0.000101100  0.002018000     0.114349845  0.019695897  0.017068345
    -1.988903700 11.549026000 -0.002203000    -0.000007352  0.086591372  0.027519338
    -1.085766600 -3.650674800 11.486793500    -0.000020090  0.000013147  0.087058776

 POSITION                                       TOTAL-FORCE (eV/Angst)
 -----------------------------------------------------------------------------------
      5.44042     -1.17970      4.50921         0.000564      0.000435      0.002197
      2.71823     -3.61763     11.40832         0.000491     -0.000988      0.000456
      2.54843      4.07392      8.57686         0.000088     -0.000393     -0.000719
      4.21506      5.62720      0.26784         0.000101      0.000315      0.000119
      2.51332     -1.23342      9.63812        -0.000116      0.000087      0.000006
      0.78905      5.34557      2.12292        -0.000604     -0.000535     -0.000564
      6.84583      2.88752      0.10543        -0.000200     -0.000361      0.000020
     -0.19767      7.32348      5.07284        -0.000009      0.000263     -0.000339
      2.72112     -1.02485      3.58046         0.000341      0.000470     -0.000505
     -0.35817      7.14223      8.53622         0.000359     -0.000260      0.000003
      6.12367      9.92013      5.09396        -0.000210      0.000461     -0.000108
      5.04571      6.48341      6.72944        -0.000108     -0.000152     -0.000282
     -1.08583      3.65688      6.63357        -0.000014     -0.000425     -0.000690
      3.55762      2.22228      1.86960        -0.000571      0.000514     -0.000066
     -0.18987      1.85796      9.82813        -0.000101      0.000134      0.000415
      3.46219      7.80043      3.29810        -0.000184      0.000370      0.000043
     -0.84047     -1.67990      8.56173         0.000049     -0.000172      0.000304
     -0.98839     11.46961      0.23934        -0.000369      0.000044      0.000150
      5.89561      4.58085      9.59018         0.000015     -0.000235      0.000025
      6.09682     -0.39768      1.99042        -0.000234      0.000132      0.000099
      1.51733      8.82106      0.10852         0.000070     -0.000236     -0.000238
      5.15038      1.53364      5.07822         0.000081      0.000343     -0.000019
      6.05702      4.77245      3.48734        -0.000197     -0.000019      0.000467
      5.00200      1.34785      8.52063         0.000386     -0.000470     -0.000173
      2.76120      4.13418      5.12771         0.000130     -0.000112     -0.000222
      1.64352      0.70129      6.71560        -0.000593     -0.000325     -0.000053
      2.25894      9.39639      6.65813         0.000082     -0.000367      0.000208
      6.95113      8.15328      1.92704        -0.000168      0.000021     -0.000090
      3.15894      7.62043      9.86064         0.000401      0.000297      0.001242
      0.05385      1.98236      3.28586        -0.000281      0.000372     -0.000284
      1.12857      2.96750      0.15119        -0.000145     -0.000232     -0.000037
      4.53261      8.67615      0.13912        -0.000185      0.000065     -0.000063
      5.91858      7.33366      4.33349         0.000080     -0.000594     -0.000220
      2.38609      1.45743      9.22718        -0.000574     -0.000243     -0.000538
      1.54802     -2.04831      6.93099         0.000061      0.000018     -0.000523
     -0.13872      4.44767      9.02165        -0.000431      0.000447      0.000084
      6.17779      2.19938      2.62217         0.000660     -0.000061      0.000582
      2.51037      1.56335      4.31173         0.000754     -0.000497     -0.000016
      5.76498      7.27100      9.27186        -0.000044      0.000316      0.000120
      4.93755      3.73205      6.96233        -0.000190     -0.000181      0.000407
      5.21459     -1.35183      8.98454        -0.000044      0.000134     -0.000293
      0.84680      8.00204      2.59203         0.000048      0.000140      0.000288
      0.09351      4.60191      4.57109        -0.000496     -0.000183     -0.000532
      3.40810      4.99153      2.67941        -0.000354      0.000210      0.000210
     -0.00347     -0.71276      2.59831         0.000075      0.000514     -0.000410
      7.11449      5.74564      0.13264         0.001586      0.000937     -0.000462
 -----------------------------------------------------------------------------------
    total drift:                                0.007141      0.004620      0.004916
```

Strain 3 is ε₃ = 1%.

```
point 1
DAV:  25    -0.510510443172E+03   -0.26307E-06   -0.21434E-06  6160   0.853E-03
   1 F= -.51051044E+03 E0= -.51051044E+03  d E =-.207308E-36  mag=     1.0000
  in kB      -3.07128    -2.98682    -7.53666    -0.37984     0.08489     0.11288
  largest force 65.1 meV/Å
point 2
DAV:  13    -0.510516961255E+03    0.15074E-05   -0.37781E-06  6616   0.112E-02
   1 F= -.51051696E+03 E0= -.51051696E+03  d E =-.237167E-33  mag=     1.0000
  in kB      -3.11332    -2.88775    -5.64241    -0.26544     0.01956     0.02870
  largest force 19.4 meV/Å
point 3
DAV:  10    -0.510517251705E+03    0.46050E-07   -0.14059E-06  5848   0.677E-03
   1 F= -.51051725E+03 E0= -.51051725E+03  d E =-.105479E-24  mag=     1.0000
  in kB      -3.03275    -2.78679    -5.74747    -0.28093     0.03747     0.04877
  largest force 9.7 meV/Å
point 4
DAV:   7    -0.510517305046E+03   -0.35907E-07   -0.11575E-05  8408   0.141E-02
   1 F= -.51051731E+03 E0= -.51051731E+03  d E =-.166013E-26  mag=     1.0000
  in kB      -3.04521    -2.82251    -5.79278    -0.28059     0.02848     0.03178
  largest force 3.5 meV/Å
point 5
DAV:  14    -0.510517284330E+03   -0.76077E-07   -0.26718E-07  4744   0.351E-03
   1 F= -.51051728E+03 E0= -.51051728E+03  d E =-.675774E-27  mag=     1.0000
  in kB      -3.01633    -2.79872    -5.76256    -0.28213     0.02768     0.03005
  largest force 6.4 meV/Å
point 6
DAV:  14    -0.510517326830E+03   -0.21879E-07   -0.18396E-07  4400   0.248E-03
   1 F= -.51051733E+03 E0= -.51051733E+03  d E =-.758204E-26  mag=     1.0000
  in kB      -3.02815    -2.79651    -5.75012    -0.27980     0.03026     0.03525
  largest force 2.7 meV/Å
point 7
DAV:  14    -0.510517326911E+03    0.36380E-10   -0.45907E-09  4352   0.325E-04
   1 F= -.51051733E+03 E0= -.51051733E+03  d E =-.161006E-25  mag=     1.0000
  in kB      -3.02715    -2.79558    -5.74915    -0.27976     0.03007     0.03507
  largest force 2.6 meV/Å
```

The last point's cell, positions and forces are:

```
  volume of cell :     1183.50
      direct lattice vectors                 reciprocal lattice vectors
     8.744774100  0.000102100  0.002038200     0.114349845  0.019498938  0.016899352
    -1.988903700 11.665682800 -0.002225000    -0.000007351  0.085725458  0.027246870
    -1.085766600 -3.687550300 11.601661400    -0.000020091  0.000013015  0.086196808

 POSITION                                       TOTAL-FORCE (eV/Angst)
 -----------------------------------------------------------------------------------
      5.45128     -1.19015      4.55787        -0.000381     -0.000060     -0.000006
      2.68919     -3.66138     11.52888        -0.000502      0.000165     -0.000106
      2.53769      4.09259      8.65467         0.000481     -0.000058      0.001227
      4.20289      5.69442      0.25125         0.000422      0.000409      0.000985
      2.49947     -1.23368      9.73186         0.000147      0.000130      0.000410
      0.80428      5.40927      2.16655        -0.000875      0.000323      0.000436
      6.83544      2.93472      0.11147        -0.000156      0.000404      0.000269
     -0.18085      7.40293      5.11708        -0.000488     -0.000005     -0.000302
      2.72787     -1.03297      3.58695         0.001225      0.000165     -0.000225
     -0.36650      7.21162      8.62464        -0.000070     -0.000515     -0.000645
      6.14238      9.98535      5.13411        -0.000360      0.000129     -0.000451
      5.05529      6.52511      6.79051         0.000304     -0.000491     -0.000500
     -1.08086      3.74091      6.70463        -0.000063     -0.000474     -0.000314
      3.55640      2.24165      1.90557         0.000386      0.000660      0.000012
     -0.19713      1.89577      9.93426        -0.000696      0.000235     -0.000179
      3.47096      7.87794      3.33133         0.000350     -0.000268     -0.000466
     -0.85286     -1.72093      8.64112        -0.000424      0.000282      0.000060
     -1.01577     11.59406      0.22022         0.000564      0.000494      0.000680
      5.88304      4.63663      9.67717         0.000498     -0.000146      0.000103
      6.12377     -0.38962      2.03141        -0.000158      0.000308     -0.000988
      1.50767      8.91254      0.11324        -0.000144     -0.000645     -0.000028
      5.16627      1.55714      5.11898        -0.000015      0.000210      0.000127
      6.05927      4.82196      3.49802         0.000049      0.000542     -0.000483
      4.99320      1.35908      8.60276        -0.000091      0.000160      0.000777
      2.77235      4.14255      5.16337        -0.000018      0.000149      0.000243
      1.65712      0.68136      6.77937         0.000289     -0.000290      0.000226
      4.24813     -2.13362      6.74130        -0.000256     -0.000504     -0.000041
      6.95139      8.22759      1.96351         0.000033      0.000417     -0.001538
      3.15011      7.72034      9.97265         0.000549     -0.000705     -0.000383
      0.06359      2.00015      3.31972        -0.000709     -0.000682     -0.000534
      1.12758      3.00596      0.16519        -0.000078      0.000158      0.000002
      4.53476      8.77488      0.15061         0.000274      0.000284      0.000401
      5.92734      7.38874      4.38253         0.000114     -0.000697      0.000760
      2.37338      1.46788      9.30744         0.000724      0.000240     -0.001243
      1.54275     -2.08116      7.00837        -0.000490      0.000132      0.000362
     -0.14690      4.49882      9.12439        -0.000550      0.000545     -0.000165
      6.18447      2.22358      2.64621         0.000079     -0.000554      0.000931
      2.51792      1.55949      4.36235         0.000117      0.000668     -0.000077
      5.75022      7.33854      9.35070        -0.000760      0.000145     -0.000110
      4.93422      3.76120      7.03611         0.000135      0.000207     -0.000036
      5.20504     -1.35628      9.09156        -0.000031      0.000254     -0.000782
      0.85244      8.08328      2.61875        -0.000157     -0.000424      0.000177
      0.10200      4.65182      4.61546         0.000064     -0.000342     -0.000451
      3.42206      5.03676      2.69307         0.000402     -0.000080     -0.001158
      0.02120     -0.72585      2.61473         0.001275     -0.001153      0.002021
      7.09220      5.80497      0.14188        -0.001009      0.000278      0.001002
 -----------------------------------------------------------------------------------
    total drift:                               -0.006401      0.003530      0.004911
```

Strain 3 reversed is ε₃ = −1%.

```
point 1
DAV:  22    -0.510509142714E+03   -0.20332E-05   -0.73093E-06  7528   0.127E-02
   1 F= -.51050914E+03 E0= -.51050914E+03  d E =-.101397E-19  mag=     1.0002
  in kB       1.68645     1.57848     6.58545     0.37715    -0.11462    -0.08135
  largest force 70.0 meV/Å
point 2
DAV:  12    -0.510516021401E+03    0.19642E-05   -0.89593E-06  7464   0.110E-02
   1 F= -.51051602E+03 E0= -.51051602E+03  d E =-.334002E-20  mag=     1.0000
  in kB       1.68515     1.46038     4.38545     0.21989    -0.03149     0.01708
  largest force 20.4 meV/Å
point 3
DAV:  10    -0.510516273929E+03    0.11305E-06   -0.63121E-06  6992   0.109E-02
   1 F= -.51051627E+03 E0= -.51051627E+03  d E =-.123611E-20  mag=     1.0000
  in kB       1.66210     1.37157     4.38927     0.23301    -0.07177     0.01113
  largest force 9.1 meV/Å
point 4
DAV:   8    -0.510516428034E+03   -0.28507E-07   -0.20510E-06  6248   0.928E-03
   1 F= -.51051643E+03 E0= -.51051643E+03  d E =-.162383E-17  mag=     1.0000
  in kB       1.65342     1.38264     4.48377     0.23466    -0.06242     0.01477
  largest force 5.1 meV/Å
point 5
DAV:  14    -0.510516329308E+03   -0.10888E-06   -0.54125E-07  5000   0.317E-03
   1 F= -.51051633E+03 E0= -.51051633E+03  d E =-.749465E-15  mag=     1.0000
  in kB       1.69576     1.41914     4.54903     0.22881    -0.06991     0.00926
  largest force 8.8 meV/Å
point 6
DAV:  14    -0.510516429540E+03   -0.27678E-07   -0.28368E-07  4712   0.307E-03
   1 F= -.51051643E+03 E0= -.51051643E+03  d E =-.286897E-15  mag=     1.0000
  in kB       1.67892     1.40437     4.51637     0.22967    -0.06320     0.01346
  largest force 3.0 meV/Å
point 7
DAV:  14    -0.510516438071E+03   -0.26666E-07   -0.20848E-07  4640   0.299E-03
   1 F= -.51051644E+03 E0= -.51051644E+03  d E =-.119629E-15  mag=     1.0000
  in kB       1.65863     1.37780     4.48583     0.22995    -0.07015     0.01975
  largest force 4.5 meV/Å
point 8
DAV:  14    -0.510516442491E+03   -0.16094E-07   -0.21419E-07  4352   0.272E-03
   1 F= -.51051644E+03 E0= -.51051644E+03  d E =-.638373E-15  mag=     1.0000
  in kB       1.66759     1.39094     4.50300     0.23038    -0.06433     0.01681
  largest force 5.2 meV/Å
point 9
DAV:  14    -0.510516442441E+03   -0.28384E-07   -0.13985E-07  4408   0.208E-03
   1 F= -.51051644E+03 E0= -.51051644E+03  d E =-.197869E-14  mag=     1.0000
  in kB       1.68013     1.40488     4.51567     0.22705    -0.06443     0.01588
  largest force 3.4 meV/Å
point 10
DAV:  14    -0.510516442482E+03   -0.66939E-09   -0.55727E-09  4352   0.347E-04
   1 F= -.51051644E+03 E0= -.51051644E+03  d E =-.217925E-14  mag=     1.0000
  in kB       1.67966     1.40452     4.51519     0.22702    -0.06449     0.01588
  largest force 2.2 meV/Å
```

The last point's cell, positions and forces are:

```
  volume of cell :     1160.06
      direct lattice vectors                 reciprocal lattice vectors
     8.744774100  0.000102100  0.001997800     0.114349845  0.019498939  0.017240753
    -1.988903700 11.665682800 -0.002181000    -0.000007351  0.085725458  0.027797311
    -1.085766600 -3.687550300 11.371925600    -0.000020090  0.000013016  0.087938157

 POSITION                                       TOTAL-FORCE (eV/Angst)
 -----------------------------------------------------------------------------------
      5.44382     -1.19104      4.45303         0.000152      0.000778      0.000934
      2.71344     -3.65127     11.29001        -0.000533      0.000153      0.000288
      2.55230      4.09659      8.49852        -0.000046      0.000255      0.000072
      4.21939      5.70807      0.27737        -0.002140     -0.000376      0.000322
      2.51444     -1.23193      9.54097        -0.000150     -0.000358      0.000000
      0.79426      5.41942      2.09393         0.001136     -0.000382      0.000438
      6.84759      2.94444      0.10862         0.000530     -0.001686      0.000030
     -0.20354      7.38920      5.03483        -0.000018      0.000110      0.000706
      2.71984     -1.04332      3.54376         0.000116     -0.000214      0.000096
     -0.35714      7.21587      8.46281         0.000248      0.000197      0.000259
      6.12047      9.98773      5.03772        -0.000132      0.000241      0.000505
      5.02536      6.52374      6.65573        -0.000590     -0.000021     -0.000058
     -1.08172      3.68648      6.55795         0.000222     -0.000417     -0.000261
      3.56822      2.24632      1.83635        -0.000180     -0.000427     -0.000895
     -0.18865      1.90040      9.73424         0.001320     -0.000190     -0.001131
      3.46561      7.88807      3.25781        -0.000480      0.000282     -0.000060
     -0.83822     -1.71511      8.48321         0.000221      0.000171      0.000091
      1.00136     -0.06221      0.25242         0.000599      0.000416     -0.000062
      5.89978      4.64192      9.49846         0.000167      0.001280     -0.000912
      6.10218     -0.37896      1.96413        -0.000287     -0.000815     -0.000335
      1.51772      8.93664      0.11274         0.000344      0.000484     -0.000118
      5.14825      1.53433      5.04154         0.000036     -0.000486      0.000319
      6.05197      4.81075      3.46314         0.000550     -0.000356      0.000706
      5.00332      1.36106      8.44701        -0.000424     -0.000397     -0.000909
      2.75766      4.13598      5.07217         0.000108     -0.000340      0.000646
      1.62209      0.68345      6.64297        -0.000509     -0.000289     -0.000163
      2.26147      9.48090      6.58220        -0.000115     -0.000325     -0.000389
      6.95927      8.23740      1.89212        -0.000307      0.001948      0.000845
      3.15815      7.71856      9.75997        -0.000219     -0.000426     -0.000307
      0.06003      2.00646      3.24753         0.000328      0.000408     -0.000057
      1.12223      2.99881      0.15111        -0.000231      0.000228     -0.000444
      4.52428      8.77349      0.13976        -0.000090     -0.000613     -0.000326
      5.91816      7.39190      4.27865         0.000530     -0.000166     -0.000104
      2.38224      1.47009      9.13434         0.000328      0.000091      0.001004
      1.55296     -2.07159      6.86293         0.000101      0.000024      0.000070
     -0.13348      4.50267      8.93095        -0.000245     -0.000498      0.000605
      6.18250      2.22252      2.60651        -0.000223      0.000571     -0.000343
      2.51390      1.55712      4.25789        -0.000238      0.000070      0.000129
      5.76005      7.34217      9.17856        -0.000018     -0.000514     -0.000174
      4.94281      3.76616      6.89230        -0.000426      0.000046      0.000313
      5.21796     -1.35823      8.89445         0.000131      0.000804      0.000643
      0.84749      8.08266      2.57689         0.000392     -0.000389     -0.000175
      0.09253      4.65213      4.51048        -0.000466      0.000057     -0.000870
      3.40603      5.03854      2.66094         0.000013      0.000124      0.000056
     -0.00777     -0.72428      2.58231         0.000704      0.000266     -0.000591
      7.11516      5.81188      0.12343        -0.000212      0.000681     -0.000394
 -----------------------------------------------------------------------------------
    total drift:                                0.000263      0.008044      0.005478
```

Strain 4 is ε₄ = 1.5%.

```
point 1
DAV:  24    -0.510521768811E+03   -0.20817E-05   -0.24037E-06  6304   0.837E-03
   1 F= -.51052177E+03 E0= -.51052177E+03  d E =-.987754E-31  mag=     1.0002
  in kB      -0.69506    -0.83920    -0.58764     0.01940    -2.52470    -0.60795
  largest force 64.4 meV/Å
point 2
DAV:  11    -0.510526661774E+03    0.17946E-05   -0.12412E-05  9440   0.145E-02
   1 F= -.51052666E+03 E0= -.51052666E+03  d E =-.869932E-26  mag=     1.0000
  in kB      -0.75430    -0.94136    -0.75018    -0.05071    -1.51857    -0.30949
  largest force 11.2 meV/Å
point 3
DAV:   9    -0.510526741780E+03    0.53443E-06   -0.57182E-06  6744   0.134E-02
   1 F= -.51052674E+03 E0= -.51052674E+03  d E =-.122674E-26  mag=     1.0000
  in kB      -0.69384    -0.95362    -0.66264    -0.05001    -1.58636    -0.29149
  largest force 12.1 meV/Å
point 4
DAV:   7    -0.510526858456E+03   -0.99636E-06   -0.21046E-05  8832   0.168E-02
   1 F= -.51052686E+03 E0= -.51052686E+03  d E =-.805457E-25  mag=     1.0000
  in kB      -0.70263    -0.96595    -0.67961    -0.05179    -1.58875    -0.32671
  largest force 11.0 meV/Å
point 5
DAV:  14    -0.510526795911E+03   -0.31170E-07   -0.27330E-07  4736   0.266E-03
   1 F= -.51052680E+03 E0= -.51052680E+03  d E =-.100328E-22  mag=     1.0000
  in kB      -0.69071    -0.93569    -0.67605    -0.05102    -1.57638    -0.33644
  largest force 12.1 meV/Å
point 6
DAV:  14    -0.510526861141E+03   -0.36678E-07   -0.18348E-07  4472   0.259E-03
   1 F= -.51052686E+03 E0= -.51052686E+03  d E =-.486649E-22  mag=     1.0000
  in kB      -0.69537    -0.93150    -0.68129    -0.05259    -1.57767    -0.33522
  largest force 1.9 meV/Å
point 7
DAV:  14    -0.510526861190E+03   -0.53842E-09   -0.87533E-09  4352   0.419E-04
   1 F= -.51052686E+03 E0= -.51052686E+03  d E =-.132790E-21  mag=     1.0000
  in kB      -0.69528    -0.93142    -0.68107    -0.05262    -1.57732    -0.33501
  largest force 4.1 meV/Å
```

The last point's cell, positions and forces are:

```
  volume of cell :     1171.72
      direct lattice vectors                 reciprocal lattice vectors
     8.744774100  0.000117200  0.002018800     0.114349845  0.019372016  0.016923055
    -1.988903700 11.665666300  0.085289600    -0.000007351  0.085523874  0.026877909
    -1.085766600 -3.601399300 11.459136900    -0.000020091 -0.000639961  0.087063575

 POSITION                                       TOTAL-FORCE (eV/Angst)
 -----------------------------------------------------------------------------------
      5.45261     -1.17166      4.48608         0.000858     -0.000158      0.000609
      2.71193     -3.56503     11.39743         0.001154      0.000221      0.001197
      2.54098      4.16527      8.60172        -0.000424     -0.000218     -0.000605
      4.20989      5.69859      0.29800        -0.000859      0.000347     -0.000454
      2.50599     -1.16840      9.63227        -0.000214      0.000485      0.000061
      0.79795      5.44153      2.16681         0.000388     -0.000831      0.000119
      6.84031      2.94053      0.12432        -0.000236     -0.000840      0.000588
     -0.18408      7.42557      5.14100         0.000010     -0.000363      0.000011
      2.72616     -1.01147      3.56009         0.000339     -0.000690      0.000505
     -0.36745      7.28461      8.59732        -0.000098      0.000121     -0.000483
      6.13525     10.01415      5.14876         0.000410     -0.000103     -0.000633
      5.02889      6.57904      6.77596        -0.000318      0.000181      0.000193
     -1.08244      3.77380      6.66926        -0.000091     -0.000353      0.000208
      3.56572      2.26822      1.88741         0.000076     -0.000263      0.000450
     -0.19737      1.96785      9.85302         0.000722      0.000711      0.000042
      3.47409      7.90379      3.35389         0.000274     -0.000584     -0.000494
     -0.84873     -1.64723      8.53846        -0.000465     -0.000041     -0.000579
      0.99306     -0.06739      0.22796         0.000498      0.000974     -0.000162
      5.88971      4.70450      9.62776        -0.000304      0.001620     -0.000278
      6.10898     -0.35775      1.98591        -0.000076     -0.000626     -0.000328
      1.51237      8.92343      0.17657         0.000148      0.001053      0.000239
      5.16515      1.57043      5.09710         0.000001     -0.000569      0.000636
      6.05611      4.84046      3.52331        -0.000208     -0.000574      0.000611
      4.99060      1.43337      8.53800        -0.000782     -0.000474     -0.000758
      2.76770      4.16500      5.14293         0.000008     -0.000102      0.000215
      1.62700      0.73590      6.71938        -0.000740     -0.000193     -0.000032
      2.25892      9.56760      6.73989         0.000100     -0.000124      0.000347
      6.96090      8.25281      1.98693        -0.000668      0.000007      0.000200
      3.15431      7.79015      9.92640         0.000721      0.000675      0.000635
      0.06612      2.02398      3.29523         0.000026      0.000141      0.000481
      1.11919      2.99942      0.18969        -0.000033      0.000244     -0.000348
      4.52450      8.76967      0.21811         0.000163      0.000048     -0.000281
      5.93480      7.41549      4.38702        -0.000301      0.001005      0.000025
      2.36963      1.53516      9.22868        -0.000535      0.000137      0.000745
      1.54724     -2.02278      6.91195        -0.000042      0.000180      0.000493
     -0.14095      4.57336      9.06532        -0.000401     -0.001238     -0.000262
      6.18469      2.24679      2.64602         0.000268     -0.000520     -0.000798
      2.52568      1.58430      4.32252        -0.000162      0.001179     -0.000340
      5.75172      7.40882      9.31784        -0.000630     -0.000710     -0.000008
      4.93767      3.81807      6.98813        -0.000009     -0.000468      0.000473
      5.21095     -1.28333      8.98198         0.000213     -0.000130     -0.000180
      0.85179      8.10849      2.66794         0.000169     -0.000392     -0.000012
      0.09743      4.67224      4.58845        -0.000629      0.000780      0.000342
      3.41403      5.06419      2.70972         0.000625     -0.001413      0.000329
      0.00423     -0.70154      2.58160         0.000280      0.001029      0.001188
      7.10251      5.81315      0.19573         0.000770      0.000839     -0.003906
 -----------------------------------------------------------------------------------
    total drift:                                0.007961      0.000012     -0.004857
```

Strain 4 reversed is ε₄ = −1.5%.

```
point 1
DAV:  22    -0.510521843950E+03   -0.22668E-05   -0.91394E-06  8232   0.132E-02
   1 F= -.51052184E+03 E0= -.51052184E+03  d E =-.365931E-31  mag=     1.0001
  in kB      -0.79878    -0.54086    -0.87319    -0.02524     2.52882     0.65270
  largest force 62.1 meV/Å
point 2
DAV:  11    -0.510526782602E+03    0.14164E-05   -0.14267E-05  9552   0.137E-02
   1 F= -.51052678E+03 E0= -.51052678E+03  d E =-.579188E-37  mag=     1.0000
  in kB      -0.79498    -0.51681    -0.81438     0.04623     1.53467     0.35243
  largest force 11.1 meV/Å
point 3
DAV:  10    -0.510526910132E+03   -0.22607E-05   -0.20676E-05 10408   0.157E-02
   1 F= -.51052691E+03 E0= -.51052691E+03  d E =-.202823E-28  mag=     1.0000
  in kB      -0.75788    -0.46355    -0.85899     0.05238     1.58666     0.29150
  largest force 25.5 meV/Å
point 4
DAV:  10    -0.510527098295E+03    0.55062E-06   -0.34079E-06  6400   0.956E-03
   1 F= -.51052710E+03 E0= -.51052710E+03  d E =-.943976E-26  mag=     1.0000
  in kB      -0.74398    -0.49920    -0.86221     0.04031     1.61968     0.35491
  largest force 9.3 meV/Å
point 5
DAV:  14    -0.510527159392E+03   -0.22475E-07   -0.63873E-07  4888   0.441E-03
   1 F= -.51052716E+03 E0= -.51052716E+03  d E =-.591977E-25  mag=     1.0000
  in kB      -0.75706    -0.51464    -0.81961     0.05185     1.59770     0.36360
  largest force 8.3 meV/Å
point 6
DAV:  14    -0.510527186172E+03   -0.12197E-06   -0.15293E-07  4624   0.270E-03
   1 F= -.51052719E+03 E0= -.51052719E+03  d E =-.178346E-21  mag=     1.0000
  in kB      -0.75680    -0.49457    -0.82161     0.05541     1.57607     0.36634
  largest force 5.8 meV/Å
point 7
DAV:  24    -0.510527186182E+03   -0.21826E-05   -0.26304E-06  6368   0.848E-03
   1 F= -.51052719E+03 E0= -.51052719E+03  d E =-.353601E-29  mag=     1.0002
  in kB      -0.73544    -0.47236    -0.79819     0.05479     1.58069     0.37052
  largest force 5.7 meV/Å
point 8
DAV:  14    -0.510527196372E+03   -0.89276E-08   -0.21754E-07  5120   0.314E-03
   1 F= -.51052720E+03 E0= -.51052720E+03  d E =-.126252E-33  mag=     1.0000
  in kB      -0.78055    -0.53447    -0.83748     0.05621     1.58701     0.36034
  largest force 7.8 meV/Å
point 9
DAV:  14    -0.510527222088E+03   -0.48545E-07   -0.97608E-08  4760   0.204E-03
   1 F= -.51052722E+03 E0= -.51052722E+03  d E =-.161138E-26  mag=     1.0000
  in kB      -0.76140    -0.51163    -0.82711     0.05263     1.58006     0.35609
  largest force 2.4 meV/Å
point 10
DAV:  14    -0.510527222137E+03   -0.10114E-08   -0.48330E-09  4648   0.336E-04
   1 F= -.51052722E+03 E0= -.51052722E+03  d E =-.667955E-24  mag=     1.0000
  in kB      -0.76150    -0.51184    -0.82705     0.05265     1.58016     0.35631
  largest force 2.2 meV/Å
```

The last point's cell, positions and forces are:

```
  volume of cell :     1171.72
      direct lattice vectors                 reciprocal lattice vectors
     8.744774100  0.000087000  0.002017200     0.114349845  0.019628055  0.017215556
    -1.988903700 11.665699300 -0.089695600    -0.000007352  0.085936687  0.028163864
    -1.085766600 -3.773701300 11.514450100    -0.000020090  0.000665994  0.087063771

 POSITION                                       TOTAL-FORCE (eV/Angst)
 -----------------------------------------------------------------------------------
      5.44865     -1.21809      4.52001        -0.000558      0.001072     -0.000496
      0.70162      7.90765     11.32976         0.000634      0.001228      0.001745
      2.54766      4.02634      8.55270        -0.000458     -0.001289      0.000248
      4.20848      5.70256      0.23188        -0.000370      0.000230     -0.000943
      2.50708     -1.29602      9.64155         0.000437      0.000690     -0.000502
      0.79916      5.38807      2.09276        -0.000145     -0.000254      0.000187
      6.84325      2.93943      0.09585        -0.000062     -0.000791     -0.000147
     -0.19799      7.36763      5.01344        -0.000606      0.001014     -0.000445
      2.72579     -1.06357      3.56700         0.000037      0.000362     -0.000310
     -0.35707      7.14307      8.49221        -0.001029     -0.000577      0.000082
      6.13055      9.95979      5.02307         0.000126     -0.000016     -0.000096
      5.05127      6.47142      6.67052         0.000468     -0.000080      0.000258
     -1.08237      3.66054      6.59205        -0.000246     -0.000192      0.000258
      3.55923      2.21812      1.85252        -0.000062     -0.000041      0.000827
     -0.19167      1.82744      9.81323         0.000876      0.000435     -0.000319
      3.46413      7.86015      3.23616        -0.000096      0.000433     -0.000024
     -0.84323     -1.78717      8.58625        -0.000486     -0.001195      0.000346
      0.98064     -0.06759      0.24734         0.000314      0.000298     -0.000623
      5.89174      4.57499      9.54982         0.000421      0.000874     -0.000329
      6.11926     -0.41157      2.00761        -0.000774      0.000404      0.000117
      1.51287      8.92059      0.05008         0.000202     -0.000721     -0.000300
      5.15150      1.51988      5.06317        -0.000513      0.000207     -0.000727
      6.05608      4.79332      3.43522         0.000174     -0.000205      0.000224
      5.00447      1.28916      8.51319        -0.001071     -0.000604     -0.000048
      2.76251      4.11464      5.09178         0.000898     -0.000943      0.000063
      1.65361      0.63071      6.70250         0.000502     -0.000082     -0.000191
      2.26152      9.45248      6.58018        -0.000314      0.000371      0.000360
      6.95035      8.21288      1.86956        -0.000366      0.000464      0.000390
      3.15133      7.64897      9.80425         0.001614      0.000385     -0.000109
      0.05823      1.98213      3.27179         0.000084      0.000215      0.000062
      1.13073      3.00387      0.12553        -0.000038     -0.000461      0.000509
      4.53478      8.77594      0.07163        -0.000279     -0.000176      0.000284
      5.91360      7.36454      4.27589         0.000034      0.000303      0.000181
      2.38418      1.40444      9.21355         0.000194      0.000067     -0.000404
      1.54847     -2.12784      6.96237         0.000153      0.000278     -0.000822
     -0.14164      4.42792      8.99093        -0.000199     -0.000822     -0.000385
      6.18212      2.19861      2.60601        -0.000206     -0.000317      0.000891
      2.50860      1.53233      4.29721         0.000410      0.000437      0.000047
      5.75669      7.27322      9.21209         0.000276     -0.000072     -0.000093
      4.93711      3.71115      6.94145         0.000049     -0.000020     -0.000541
      5.21096     -1.42865      9.00508        -0.000418     -0.000322     -0.000357
      0.84895      8.05751      2.52968        -0.000362     -0.000369      0.000594
      0.09535      4.62929      4.53320         0.000031     -0.000415     -0.000053
      3.41328      5.00921      2.64411        -0.000114     -0.000098      0.000328
      0.01202     -0.74894      2.61753         0.000438     -0.000055      0.000335
      7.10297      5.80391      0.07539         0.000402      0.000347     -0.000071
 -----------------------------------------------------------------------------------
    total drift:                               -0.000259     -0.015525      0.007310
```

Strain 5 is ε₅ = 1.5%.

```
point 1
DAV:  24    -0.510521122614E+03   -0.22240E-05   -0.21908E-06  6288   0.860E-03
   1 F= -.51052112E+03 E0= -.51052112E+03  d E =-.327821E-34  mag=     1.0002
  in kB      -0.79382    -0.73518    -0.57789     0.04522    -0.64113    -2.66497
  largest force 69.8 meV/Å
point 2
DAV:  12    -0.510527762419E+03    0.16891E-05   -0.20902E-06  6112   0.729E-03
   1 F= -.51052776E+03 E0= -.51052776E+03  d E =-.211872E-24  mag=     1.0000
  in kB      -1.00284    -0.95917    -0.77497    -0.09227    -0.34346    -1.37506
  largest force 12.0 meV/Å
point 3
DAV:  10    -0.510527795485E+03   -0.25815E-07   -0.36309E-06  5944   0.105E-02
   1 F= -.51052780E+03 E0= -.51052780E+03  d E =-.190727E-22  mag=     1.0000
  in kB      -1.02290    -0.96937    -0.73938    -0.07783    -0.31893    -1.42088
  largest force 16.7 meV/Å
point 4
DAV:  10    -0.510527915925E+03    0.10034E-07   -0.23434E-06  5256   0.895E-03
   1 F= -.51052792E+03 E0= -.51052792E+03  d E =-.184541E-21  mag=     1.0000
  in kB      -1.00844    -0.97840    -0.75671    -0.07680    -0.35654    -1.42907
  largest force 9.9 meV/Å
point 5
DAV:  14    -0.510527912569E+03    0.18787E-07   -0.48715E-07  4736   0.371E-03
   1 F= -.51052791E+03 E0= -.51052791E+03  d E =-.788145E-20  mag=     1.0000
  in kB      -0.96994    -0.92271    -0.75487    -0.08901    -0.36414    -1.44892
  largest force 10.9 meV/Å
point 6
DAV:  24    -0.510527915987E+03   -0.18904E-05   -0.31748E-06  6600   0.839E-03
   1 F= -.51052792E+03 E0= -.51052792E+03  d E =-.704251E-27  mag=     1.0002
  in kB      -0.98419    -0.95411    -0.73011    -0.07731    -0.35237    -1.42516
  largest force 4.2 meV/Å
point 7
DAV:  14    -0.510527947910E+03   -0.36292E-07   -0.16778E-07  5120   0.260E-03
   1 F= -.51052795E+03 E0= -.51052795E+03  d E =-.460743E-30  mag=     1.0000
  in kB      -1.02353    -0.96596    -0.78571    -0.08521    -0.35017    -1.42591
  largest force 2.8 meV/Å
point 8
DAV:  14    -0.510527950185E+03    0.28231E-08   -0.75770E-08  4760   0.184E-03
   1 F= -.51052795E+03 E0= -.51052795E+03  d E =-.802642E-22  mag=     1.0000
  in kB      -1.01063    -0.96775    -0.77438    -0.08415    -0.35723    -1.42477
  largest force 2.0 meV/Å
point 9
DAV:  14    -0.510527950154E+03   -0.53842E-09   -0.54254E-09  4648   0.370E-04
   1 F= -.51052795E+03 E0= -.51052795E+03  d E =-.113091E-20  mag=     1.0000
  in kB      -1.01083    -0.96795    -0.77443    -0.08423    -0.35720    -1.42481
  largest force 1.3 meV/Å
```

The last point's cell, positions and forces are:

```
  volume of cell :     1171.72
      direct lattice vectors                 reciprocal lattice vectors
     8.744789200  0.000102100  0.067603800     0.114228258  0.019498938  0.016211633
    -1.988920200 11.665682800 -0.017119800    -0.000213758  0.085725458  0.027520941
    -0.999615600 -3.687550300 11.478650300    -0.000673069  0.000013015  0.087063824

 POSITION                                       TOTAL-FORCE (eV/Angst)
 -----------------------------------------------------------------------------------
      5.46941     -1.18512      4.53183         0.000517     -0.000441     -0.000510
      2.78145     -3.65287     11.41744        -0.000635      0.000837     -0.000691
      2.62532      4.08770      8.60419        -0.000445     -0.000797      0.000122
      4.21064      5.69682      0.29868        -0.000210      0.000051     -0.000508
      2.58142     -1.23853      9.65784         0.000270      0.000847     -0.000585
      0.81794      5.42247      2.13211         0.000034     -0.000068     -0.000239
      6.84576      2.94234      0.14381         0.000255     -0.000436     -0.000150
     -0.17736      7.40301      5.06776        -0.000230      0.000574     -0.000223
      2.74313     -1.03551      3.60535         0.000152      0.000171      0.000410
     -0.28384      7.20716      8.52821        -0.000866     -0.000168      0.000118
      6.15144      9.99677      5.13843         0.000168     -0.000215      0.000526
      5.09730      6.52156      6.77726         0.000248      0.000051      0.000326
     -1.01928      3.69840      6.62423        -0.000325      0.000185      0.000496
      3.57795      2.24307      1.89569         0.000059     -0.000470      0.000491
     -0.11625      1.89636      9.84082         0.000582      0.000399     -0.000371
      3.48525      7.88567      3.31800        -0.000028      0.000183     -0.000006
     -0.76447     -1.72466      8.56093        -0.000486     -0.000745      0.000105
      0.98771     -0.06984      0.24627        -0.000632      0.000269     -0.000449
      5.96525      4.63353      9.63355         0.000168      0.000882     -0.000407
      6.13437     -0.37904      2.03646        -0.000028      0.000188      0.000579
      1.51688      8.92857      0.11187        -0.000005     -0.000480     -0.000373
      5.17431      1.55048      5.11050        -0.000248      0.000171     -0.000420
      6.07567      4.81857      3.53867         0.000149     -0.000293      0.000161
      5.07776      1.35380      8.55184        -0.001014     -0.000377     -0.000204
      2.79285      4.14922      5.14869         0.000382     -0.000711      0.000208
      1.69358      0.68241      6.74167         0.000329      0.000032      0.000163
      2.31948      9.49126      6.67605        -0.000215      0.000483      0.000493
      6.97433      8.23587      1.97744         0.000044     -0.000355      0.000394
      3.23020      7.71718      9.89164         0.000823      0.000504     -0.000419
      0.07701      2.00485      3.28239         0.000117     -0.000064     -0.000184
      1.12819      2.99819      0.17967         0.000185     -0.000276      0.000191
      4.53344      8.76931      0.19066        -0.000190     -0.000103      0.000062
      5.93612      7.40144      4.37770         0.000695     -0.000321      0.000018
      2.46000      1.46245      9.24857        -0.000203      0.000465     -0.000589
      1.60450     -2.07551      6.93275         0.000042      0.000179     -0.000470
     -0.06586      4.49593      9.01876        -0.000256     -0.000153     -0.000192
      6.20018      2.22839      2.66058        -0.000116     -0.000379      0.000670
      2.52878      1.57182      4.33382         0.000875     -0.000002     -0.000117
      5.83617      7.33474      9.31654        -0.000461      0.000211     -0.000382
      4.99737      3.76159      6.99040        -0.000018      0.000015     -0.000424
      5.28594     -1.36385      9.01895        -0.000490      0.000197     -0.000079
      0.86828      8.09125      2.59763         0.000144     -0.000303      0.000821
      0.12170      4.65956      4.55234        -0.000055      0.000299      0.000463
      3.43264      5.03527      2.71324         0.000337     -0.000244      0.000020
      0.02351     -0.72650      2.61207         0.000280     -0.000280      0.000779
      7.10670      5.81038      0.18821         0.000299      0.000489      0.000377
 -----------------------------------------------------------------------------------
    total drift:                               -0.007780      0.001088     -0.004963
```

Strain 5 reversed is ε₅ = −1.5%.

```
point 1
DAV:  24    -0.510520600681E+03   -0.18499E-05   -0.35011E-06  6544   0.847E-03
   1 F= -.51052060E+03 E0= -.51052060E+03  d E =-.759461E-33  mag=     1.0002
  in kB      -0.56610    -0.78519    -0.87033    -0.05871     0.61613     2.72536
  largest force 68.7 meV/Å
point 2
DAV:  15    -0.510527272767E+03   -0.59176E-06   -0.14637E-05  9264   0.125E-02
   1 F= -.51052727E+03 E0= -.51052727E+03  d E =-.290467E-35  mag=     1.0000
  in kB      -0.47412    -0.60300    -0.80534     0.08682     0.33502     1.44745
  largest force 9.7 meV/Å
point 3
DAV:  10    -0.510527138238E+03   -0.11615E-05   -0.19174E-05  9984   0.151E-02
   1 F= -.51052714E+03 E0= -.51052714E+03  d E =-.258149E-25  mag=     1.0000
  in kB      -0.41679    -0.53222    -0.77562     0.07976     0.35405     1.38794
  largest force 23.3 meV/Å
point 4
DAV:   9    -0.510527335488E+03   -0.47687E-07   -0.31230E-06  6304   0.100E-02
   1 F= -.51052734E+03 E0= -.51052734E+03  d E =-.221274E-23  mag=     1.0000
  in kB      -0.43615    -0.56605    -0.80095     0.07206     0.34044     1.47622
  largest force 5.2 meV/Å
point 5
DAV:  14    -0.510527358652E+03    0.91022E-08   -0.52089E-07  4736   0.397E-03
   1 F= -.51052736E+03 E0= -.51052736E+03  d E =-.505101E-24  mag=     1.0000
  in kB      -0.43102    -0.54375    -0.75368     0.08137     0.34585     1.48942
  largest force 5.6 meV/Å
point 6
DAV:  25    -0.510527335163E+03   -0.36332E-06   -0.21677E-06  6160   0.803E-03
   1 F= -.51052734E+03 E0= -.51052734E+03  d E =-.418198E-32  mag=     1.0000
  in kB      -0.38941    -0.51803    -0.75205     0.07172     0.34412     1.47884
  largest force 4.5 meV/Å
point 7
DAV:  14    -0.510527370334E+03   -0.75917E-07   -0.52007E-07  5128   0.445E-03
   1 F= -.51052737E+03 E0= -.51052737E+03  d E =-.274153E-30  mag=     1.0000
  in kB      -0.45891    -0.58810    -0.78465     0.08095     0.33576     1.49528
  largest force 5.1 meV/Å
point 8
DAV:  14    -0.510527375435E+03   -0.61336E-08   -0.13124E-07  4736   0.214E-03
   1 F= -.51052738E+03 E0= -.51052738E+03  d E =-.182069E-24  mag=     1.0000
  in kB      -0.44159    -0.57525    -0.77756     0.08019     0.33973     1.49244
  largest force 3.7 meV/Å
point 9
DAV:  14    -0.510527382308E+03   -0.28573E-07   -0.91551E-08  4664   0.191E-03
   1 F= -.51052738E+03 E0= -.51052738E+03  d E =-.107050E-21  mag=     1.0000
  in kB      -0.41462    -0.54114    -0.77271     0.07443     0.33871     1.49260
  largest force 2.2 meV/Å
point 10
DAV:  14    -0.510527382393E+03    0.62937E-08   -0.33833E-09  4416   0.291E-04
   1 F= -.51052738E+03 E0= -.51052738E+03  d E =-.201552E-21  mag=     1.0000
  in kB      -0.41505    -0.54163    -0.77321     0.07450     0.33867     1.49255
  largest force 1.9 meV/Å
```

The last point's cell, positions and forces are:

```
  volume of cell :     1171.72
      direct lattice vectors                 reciprocal lattice vectors
     8.744759000  0.000102100 -0.063567800     0.114484297  0.019498939  0.017926978
    -1.988887200 11.665682800  0.012713800     0.000199055  0.085725458  0.027520831
    -1.171917600 -3.687550300 11.494936700     0.000632886  0.000013015  0.087063523

 POSITION                                       TOTAL-FORCE (eV/Angst)
 -----------------------------------------------------------------------------------
      5.42680     -1.19973      4.47195        -0.000649     -0.000249     -0.001068
      2.60960     -3.65905     11.39713         0.000425      0.000592      0.001002
      2.46662      4.10212      8.55119         0.000279      0.000379     -0.000183
      4.20950      5.70545      0.23194        -0.001629     -0.000297      0.000058
      2.43388     -1.22694      9.61702        -0.000465     -0.000753      0.000272
      0.77861      5.40666      2.12631         0.001081     -0.000137      0.001486
      6.83723      2.93764      0.07646        -0.000611     -0.001367     -0.000031
     -0.20627      7.38919      5.08563         0.000137     -0.000077      0.000179
      2.70657     -1.04056      3.52510         0.000167      0.000198     -0.000102
     -0.43949      7.22059      8.56060         0.000144      0.000227     -0.000200
      6.11131      9.97696      5.03237        -0.000017      0.000079      0.000178
      4.98532      6.52575      6.66941        -0.000098      0.000039     -0.000263
     -1.14138      3.73239      6.63833         0.000237      0.000015     -0.000554
      3.54500      2.24405      1.84631        -0.000113     -0.000125     -0.000103
     -0.26922      1.89980      9.82687         0.000731     -0.000161     -0.000680
      3.45122      7.87828      3.27075         0.000086     -0.000073     -0.000044
     -0.92528     -1.71112      8.56404         0.000175      0.000278     -0.000190
      0.98211     -0.06351      0.22957         0.000018      0.000310      0.000012
      5.81941      4.64498      9.54421        -0.000013      0.000417     -0.000457
      6.09176     -0.38931      1.95522         0.000251     -0.000352      0.000067
      1.50760      8.92071      0.11507        -0.000145      0.000137      0.000125
      5.14153      1.54026      5.05051         0.000032     -0.000095     -0.000024
      6.03720      4.81406      3.42191         0.000239     -0.000038      0.000614
      4.91999      1.36670      8.49871         0.000102      0.000010     -0.000700
      2.73790      4.13028      5.08689        -0.000160      0.000091      0.000069
      1.58851      0.68217      6.68208        -0.000120     -0.000008     -0.000301
      2.20305      9.52679      6.64342         0.000104     -0.000044     -0.000514
      6.93529      8.22875      1.87857        -0.000092      0.001413      0.001224
      3.07702      7.72180      9.83916        -0.000446     -0.000451     -0.000085
      0.04610      2.00070      3.28554         0.000084     -0.000044      0.000137
      1.12042      3.00723      0.13568        -0.000392      0.000727     -0.000357
      4.52440      8.77939      0.09874         0.000406     -0.000535     -0.000025
      5.90961      7.37863      4.28488         0.000259      0.000041     -0.000849
      2.29673      1.47583      9.19456         0.000062      0.000331      0.001250
      1.49369     -2.07719      6.93939        -0.000015     -0.000147      0.000154
     -0.21295      4.50571      9.03795        -0.000269     -0.000473      0.000541
      6.16587      2.21697      2.59148         0.000072      0.000393     -0.001014
      2.50325      1.54520      4.28785        -0.000137      0.000079     -0.000254
      5.67299      7.34563      9.21252        -0.000025     -0.000196      0.000138
      4.88194      3.76431      6.93861        -0.000049     -0.000150      0.000514
      5.13863     -1.35043      8.96753         0.000112      0.000446      0.000802
      0.83086      8.07468      2.59876        -0.000477     -0.000628     -0.000743
      0.07197      4.64216      4.57007        -0.000047      0.000509     -0.000846
      3.39464      5.03878      2.64148         0.000211      0.000063     -0.000417
     -0.00982     -0.72456      2.58754        -0.000134     -0.000923      0.000818
      7.09888      5.80778      0.07779         0.000691      0.000550      0.000366
 -----------------------------------------------------------------------------------
    total drift:                               -0.006370      0.006148      0.004559
```

Strain 6 is ε₆ = 1.5%.

```
point 1
DAV:  25    -0.510524493956E+03   -0.30523E-06   -0.19935E-06  6120   0.725E-03
   1 F= -.51052449E+03 E0= -.51052449E+03  d E =-.571308E-28  mag=     1.0000
  in kB      -0.18477    -0.56093    -1.36488    -2.01846     0.01528     0.07849
  largest force 32.9 meV/Å
point 2
DAV:  10    -0.510526370302E+03   -0.96770E-07   -0.22682E-05 10840   0.144E-02
   1 F= -.51052637E+03 E0= -.51052637E+03  d E =-.413773E-33  mag=     1.0000
  in kB      -0.60574    -0.70903    -1.18851    -1.63201    -0.05775    -0.07054
  largest force 7.6 meV/Å
point 3
DAV:   9    -0.510526367834E+03    0.20722E-05   -0.94655E-06  8720   0.158E-02
   1 F= -.51052637E+03 E0= -.51052637E+03  d E =-.373529E-26  mag=     1.0000
  in kB      -0.56594    -0.69002    -1.22550    -1.68031    -0.07255    -0.04988
  largest force 18.2 meV/Å
point 4
DAV:   8    -0.510526423334E+03   -0.13139E-05   -0.45739E-06  6616   0.133E-02
   1 F= -.51052642E+03 E0= -.51052642E+03  d E =-.759076E-24  mag=     1.0000
  in kB      -0.54309    -0.68707    -1.21776    -1.68168    -0.05764    -0.05868
  largest force 8.6 meV/Å
point 5
DAV:  14    -0.510526108303E+03   -0.64058E-07   -0.62440E-07  5040   0.463E-03
   1 F= -.51052611E+03 E0= -.51052611E+03  d E =-.366672E-23  mag=     1.0000
  in kB      -0.46217    -0.63831    -1.12452    -1.67503    -0.06824    -0.08280
  largest force 9.4 meV/Å
point 6
DAV:  14    -0.510526402302E+03    0.37997E-06   -0.81313E-07  4904   0.544E-03
   1 F= -.51052640E+03 E0= -.51052640E+03  d E =-.887359E-22  mag=     1.0000
  in kB      -0.52104    -0.66606    -1.17107    -1.66759    -0.06558    -0.06692
  largest force 13.4 meV/Å
point 7
DAV:  14    -0.510526411811E+03   -0.69194E-08   -0.16080E-07  4400   0.212E-03
   1 F= -.51052641E+03 E0= -.51052641E+03  d E =-.677455E-22  mag=     1.0000
  in kB      -0.53082    -0.67484    -1.17160    -1.65396    -0.06568    -0.07484
  largest force 5.5 meV/Å
point 8
DAV:  25    -0.510526412181E+03   -0.27099E-06   -0.20250E-06  6128   0.736E-03
   1 F= -.51052641E+03 E0= -.51052641E+03  d E =-.300495E-30  mag=     1.0000
  in kB      -0.50819    -0.65147    -1.14793    -1.65430    -0.06252    -0.07205
  largest force 3.6 meV/Å
point 9
DAV:  14    -0.510526428919E+03   -0.11576E-07   -0.28070E-07  5120   0.372E-03
   1 F= -.51052643E+03 E0= -.51052643E+03  d E =-.317807E-28  mag=     1.0000
  in kB      -0.56589    -0.70512    -1.21814    -1.66367    -0.05826    -0.06030
  largest force 3.0 meV/Å
point 10
DAV:  14    -0.510526434335E+03   -0.18321E-07   -0.91209E-08  4736   0.187E-03
   1 F= -.51052643E+03 E0= -.51052643E+03  d E =-.555927E-24  mag=     1.0000
  in kB      -0.54809    -0.68721    -1.19593    -1.66154    -0.06127    -0.06996
  largest force 2.0 meV/Å
point 11
DAV:  14    -0.510526434390E+03    0.87311E-10   -0.75854E-09  4664   0.402E-04
   1 F= -.51052643E+03 E0= -.51052643E+03  d E =-.272890E-22  mag=     1.0000
  in kB      -0.54779    -0.68711    -1.19571    -1.66159    -0.06116    -0.06983
  largest force 1.4 meV/Å
```

The last point's cell, positions and forces are:

```
  volume of cell :     1171.72
      direct lattice vectors                 reciprocal lattice vectors
     8.744774900  0.065687900  0.002018000     0.114210027  0.018642364  0.017068345
    -1.901411100 11.650766000 -0.002203000    -0.000650329  0.085730336  0.027519338
    -1.113423200 -3.695693500 11.486793500    -0.000020189  0.000013167  0.087058776

 POSITION                                       TOTAL-FORCE (eV/Angst)
 -----------------------------------------------------------------------------------
      5.43300     -1.15420      4.49805         0.000039      0.000232     -0.000195
      2.68338     -3.63755     11.42555         0.000345      0.000143      0.000414
      2.57163      4.11319      8.57836        -0.000372     -0.000947      0.000239
      4.25190      5.73436      0.26262         0.000021     -0.000090     -0.000216
      2.48843     -1.21508      9.63648         0.000589      0.000789     -0.000225
      0.84259      5.42096      2.13057        -0.000366      0.000169     -0.000388
      6.85237      2.98059      0.10851        -0.000060     -0.000245      0.000092
     -0.11901      7.39462      5.07704        -0.000319      0.000505     -0.000748
      2.71843     -1.01009      3.55595        -0.000052      0.000214      0.000173
     -0.30449      7.20662      8.53997        -0.000906     -0.000335      0.000096
      6.20505     10.03670      5.08510         0.000136      0.000064     -0.000074
      5.09205      6.56461      6.72180         0.000600     -0.000122     -0.000055
     -1.05287      3.70152      6.63178        -0.000138     -0.000117      0.000265
      3.57227      2.27809      1.87560         0.000024     -0.000292      0.000660
     -0.17924      1.90073      9.83705         0.000683      0.000451      0.000119
      3.53728      7.90893      3.29279         0.000033      0.000250     -0.000249
     -0.86849     -1.72360      8.56114        -0.000325     -0.000717      0.000213
      0.99143     -0.05249      0.23422        -0.000191      0.000014     -0.000171
      5.92358      4.68373      9.58976         0.000542      0.000680     -0.000272
      6.11473     -0.34217      1.99413        -0.000423      0.000545      0.000491
      1.58113      8.93300      0.11252        -0.000015     -0.000308      0.000080
      5.17570      1.58125      5.08131        -0.000455      0.000103     -0.000822
      6.09508      4.86189      3.47679        -0.000147     -0.000273      0.000059
      5.00997      1.39038      8.52529        -0.000643     -0.000404     -0.000225
      2.79369      4.16937      5.12149         0.000182     -0.000691     -0.000098
      1.64009      0.69844      6.71058         0.000596     -0.000091     -0.000213
      2.32932      9.52419      6.65571        -0.000194      0.000716      0.000072
      7.02095      8.28572      1.93021         0.000016     -0.000070      0.000065
      3.21274      7.73930      9.86521         0.001214      0.000460      0.000161
      0.07536      2.00634      3.28180         0.000053     -0.000235     -0.000231
      1.13481      3.01298      0.15137         0.000120     -0.000179      0.000597
      4.59663      8.80190      0.13919         0.000003      0.000031      0.000443
      5.99394      7.43635      4.33677        -0.000268      0.000301      0.000123
      2.38980      1.48724      9.21978         0.000499     -0.000212     -0.000232
      1.52789     -2.06244      6.93980         0.000385      0.000279     -0.000797
     -0.11181      4.49804      9.02845         0.000300     -0.000512     -0.000430
      6.19575      2.26486      2.62507        -0.000586     -0.000280      0.000366
      2.53012      1.58667      4.31780        -0.000124      0.000189      0.000041
      5.81491      7.38521      9.26514         0.000559     -0.000082      0.000046
      4.96593      3.80169      6.96935         0.000150     -0.000050     -0.000717
      5.18964     -1.32587      8.99148         0.000234     -0.000083     -0.000624
      0.91730      8.08983      2.59666        -0.000157      0.000131     -0.000087
      0.12310      4.64767      4.56177         0.000099      0.000098      0.000373
      3.45551      5.06962      2.67934        -0.001218     -0.000144      0.000481
      0.01103     -0.72173      2.59541        -0.001009      0.000240      0.000899
      7.13869      5.85184      0.13958         0.000547     -0.000125      0.000502
 -----------------------------------------------------------------------------------
    total drift:                                0.005311      0.009106      0.001988
```

Strain 6 reversed is ε₆ = −1.5%.

```
point 1
DAV:  24    -0.510524989233E+03   -0.18221E-05   -0.23261E-06  6288   0.853E-03
   1 F= -.51052499E+03 E0= -.51052499E+03  d E =-.925237E-29  mag=     1.0001
  in kB      -1.33422    -0.96933    -0.23309     1.94083    -0.02589    -0.02433
  largest force 32.9 meV/Å
point 2
DAV:  10    -0.510526808438E+03   -0.47038E-06   -0.82146E-06  7704   0.120E-02
   1 F= -.51052681E+03 E0= -.51052681E+03  d E =-.846923E-34  mag=     1.0000
  in kB      -0.98094    -0.88243    -0.46174     1.56659     0.05375     0.10260
  largest force 12.1 meV/Å
point 3
DAV:  10    -0.510526732904E+03    0.41055E-06   -0.21633E-06  5608   0.852E-03
   1 F= -.51052673E+03 E0= -.51052673E+03  d E =-.351944E-31  mag=     1.0000
  in kB      -0.97710    -0.88429    -0.41362     1.62406     0.05559     0.09847
  largest force 17.9 meV/Å
point 4
DAV:   9    -0.510526851897E+03    0.88284E-06   -0.74734E-06  7488   0.146E-02
   1 F= -.51052685E+03 E0= -.51052685E+03  d E =-.828149E-29  mag=     1.0000
  in kB      -1.00963    -0.88732    -0.40073     1.63087     0.04372     0.08716
  largest force 8.3 meV/Å
point 5
DAV:  14    -0.510526869017E+03   -0.10325E-07   -0.21065E-07  4712   0.312E-03
   1 F= -.51052687E+03 E0= -.51052687E+03  d E =-.165024E-24  mag=     1.0000
  in kB      -0.98282    -0.85498    -0.43060     1.59623     0.04198     0.09473
  largest force 5.0 meV/Å
point 6
DAV:  14    -0.510526902394E+03   -0.27394E-07   -0.13394E-07  4400   0.222E-03
   1 F= -.51052690E+03 E0= -.51052690E+03  d E =-.169132E-22  mag=     1.0000
  in kB      -0.96918    -0.86081    -0.42604     1.59668     0.04093     0.09665
  largest force 3.5 meV/Å
point 7
DAV:  24    -0.510526902196E+03   -0.16471E-05   -0.23949E-06  6304   0.843E-03
   1 F= -.51052690E+03 E0= -.51052690E+03  d E =-.439837E-32  mag=     1.0001
  in kB      -0.95212    -0.84282    -0.40757     1.59625     0.04523     0.10066
  largest force 3.8 meV/Å
point 8
DAV:  14    -0.510526936189E+03    0.28347E-07   -0.32386E-07  5128   0.269E-03
   1 F= -.51052694E+03 E0= -.51052694E+03  d E =-.181389E-34  mag=     1.0000
  in kB      -1.00147    -0.87876    -0.44170     1.59306     0.03865     0.10365
  largest force 6.5 meV/Å
point 9
DAV:  14    -0.510526954073E+03   -0.13562E-07   -0.20791E-07  4736   0.250E-03
   1 F= -.51052695E+03 E0= -.51052695E+03  d E =-.766866E-32  mag=     1.0000
  in kB      -0.99965    -0.87526    -0.43273     1.60046     0.03588     0.10038
  largest force 5.7 meV/Å
point 10
DAV:  14    -0.510526963969E+03   -0.29060E-07   -0.13875E-07  4672   0.199E-03
   1 F= -.51052696E+03 E0= -.51052696E+03  d E =-.594435E-30  mag=     1.0000
  in kB      -0.96510    -0.84828    -0.41294     1.59454     0.03179     0.09840
  largest force 4.9 meV/Å
point 11
DAV:  14    -0.510526964009E+03   -0.58208E-09   -0.54967E-09  4352   0.322E-04
   1 F= -.51052696E+03 E0= -.51052696E+03  d E =-.299481E-27  mag=     1.0000
  in kB      -0.96572    -0.84871    -0.41324     1.59443     0.03169     0.09829
  largest force 4.6 meV/Å
```

The last point's cell, positions and forces are:

```
  volume of cell :     1171.72
      direct lattice vectors                 reciprocal lattice vectors
     8.744773300 -0.065483700  0.002018000     0.114502529  0.020357707  0.017068346
    -2.076396300 11.680599600 -0.002203000     0.000635625  0.085730225  0.027519339
    -1.058110000 -3.679407100 11.486793500    -0.000019994  0.000012865  0.087058776

 POSITION                                       TOTAL-FORCE (eV/Angst)
 -----------------------------------------------------------------------------------
      5.46320     -1.22982      4.50168        -0.001916     -0.001041      0.000040
      2.72246     -3.67248     11.40266         0.003985      0.000152     -0.002339
      2.51823      4.07602      8.57746         0.000081      0.000122      0.000103
      4.16622      5.66584      0.26787        -0.000294      0.000425      0.000237
      2.52455     -1.25179      9.63757        -0.000323     -0.000071      0.000083
      0.75487      5.40648      2.13017        -0.000299      0.000360     -0.000463
      6.82882      2.89700      0.11096         0.000689      0.000290     -0.000180
     -0.26419      7.39934      5.07589         0.000399     -0.000169      0.000338
      2.73411     -1.06445      3.56859        -0.000056      0.000011      0.000025
     -0.42001      7.22019      8.54691        -0.000137      0.000168      0.000276
      6.05896      9.93831      5.08472         0.000052      0.000053      0.000082
      4.99014      6.48423      6.72485        -0.000478     -0.000087      0.000408
     -1.10946      3.72935      6.63088        -0.000044      0.000180      0.000295
      3.55214      2.21089      1.86693        -0.000091      0.000056     -0.000345
     -0.20871      1.89488      9.83114        -0.000565     -0.000093      0.000061
      3.40005      7.85605      3.29482         0.000078     -0.000031      0.000088
     -0.82326     -1.71201      8.56347         0.000334      0.000348      0.000151
      0.98332     -0.08113      0.24147        -0.000606      0.000148     -0.000386
      5.85854      4.59485      9.58767         0.000070     -0.000274      0.000127
      6.11266     -0.42482      1.99480         0.000467     -0.000083      0.000156
      1.44314      8.91597      0.11424        -0.000176     -0.000096     -0.000134
      5.14108      1.50989      5.07982         0.000161     -0.000031      0.000271
      6.01820      4.77217      3.48335         0.000049      0.000022     -0.000209
      4.98532      1.32986      8.52575         0.000163      0.000105      0.000130
      2.73752      4.10977      5.11519        -0.000482      0.000175      0.000176
      1.64044      0.66589      6.71226         0.000077     -0.000004      0.000344
      2.19129      9.49603      6.66133        -0.000112     -0.000063      0.000355
      6.88864      8.17916      1.92472         0.000240     -0.000244     -0.000234
      3.09365      7.69822      9.86440        -0.000255     -0.000202     -0.000334
      0.04907      1.99874      3.28584         0.000035      0.000264      0.000173
      1.11320      2.99113      0.16409        -0.000099     -0.000142      0.000004
      4.46060      8.74398      0.14968        -0.000076     -0.000033     -0.000007
      5.85266      7.34480      4.32541         0.000049     -0.000129      0.000417
      2.36431      1.45008      9.22327        -0.000062     -0.000049     -0.000158
      1.56752     -2.09112      6.93499         0.000168     -0.000149      0.000155
     -0.16929      4.50373      9.02880        -0.000019      0.000398      0.000130
      6.17190      2.18199      2.62808         0.000223     -0.000048     -0.000279
      2.50324      1.52993      4.30365         0.000236      0.000079     -0.000099
      5.69463      7.29567      9.26536        -0.000268      0.000050     -0.000072
      4.91084      3.72511      6.96168         0.000086     -0.000082      0.000044
      5.23219     -1.38909      8.99373         0.000369      0.000414      0.000208
      0.78190      8.07505      2.59917         0.000025      0.000202     -0.000025
      0.07024      4.65443      4.56170         0.000446      0.000001      0.000374
      3.37313      5.00524      2.67731        -0.000521     -0.000127     -0.000121
      0.00603     -0.72964      2.60307        -0.000835     -0.000634      0.000449
      7.06614      5.76483      0.12693        -0.000766     -0.000140     -0.000313
 -----------------------------------------------------------------------------------
    total drift:                               -0.006505      0.000862     -0.004858
```

### From the stresses to their changes

With a finite basis, VASP's normal stresses carry an offset, which its energies don't, and which falls as one over the volume. It can be read from any strain that changes the volume, provided that both its cells settled and stayed in the same state. Between the two signs, Simpson's rule gives the work per volume as (σ₊ + 4σ₀ + σ₋)·ε/3, and the excess of that over the rise in energy per volume, divided by the change in relative volume, is the offset.

| strain | work (MPa) | rise in energy (MPa) | change in relative volume | offset (GPa) |
| --- | --- | --- | --- | --- |
| 1 | 1.41 | -0.21 | 0.020 | 0.081 |
| 2 | 1.43 | -0.22 | 0.020 | 0.083 |
| 3 | 1.51 | -0.12 | 0.020 | 0.082 |

Their median, 0.082 GPa, times the unstrained volume over the cell's own, is taken off every normal stress from here on. The values span 0.002 GPa. That leaves the unstrained cell with a stress of -0.003 -0.002 0.001 0.001 -0.002 0.002 GPa.

Strain 1. Less the offset, the relaxed stress is 0.516 0.165 0.224 0.000 0.016 -0.014 GPa, and the opposite strain's -0.573 -0.183 -0.246 0.004 -0.022 0.017. Half their difference is 0.545 0.174 0.235 -0.002 0.019 -0.016 GPa. From the first points, with the atoms clamped, it is 0.785 0.185 0.239 -0.004 0.008 -0.038 GPa. The atoms relaxed away from where the strain put them. Taking half the difference between the two signs, the root mean square and the largest shift of each element are, in mÅ: Na 18.4 and 23.3; Cl 15.5 and 25.3; K 8.2 and 8.9; Ca 8.6 and 14.8; Ag 6.8 and 10.0; Hg 5.1 and 5.1.

Strain 2. Less the offset, the relaxed stress is 0.161 0.476 0.200 0.015 0.011 -0.006 GPa, and the opposite strain's -0.185 -0.529 -0.221 -0.013 -0.015 0.007. Half their difference is 0.173 0.502 0.211 0.014 0.013 -0.006 GPa. From the first points, with the atoms clamped, it is 0.185 0.774 0.229 0.010 -0.002 -0.014 GPa. The atoms relaxed away from where the strain put them. Taking half the difference between the two signs, the root mean square and the largest shift of each element are, in mÅ: Na 14.3 and 15.6; Cl 19.4 and 37.4; K 10.7 and 11.8; Ca 12.8 and 21.5; Ag 13.7 and 15.5; Hg 13.6 and 13.6.

Strain 3. Less the offset, the relaxed stress is 0.222 0.199 0.494 -0.003 -0.004 0.028 GPa, and the opposite strain's -0.250 -0.223 -0.534 0.006 -0.002 -0.023. Half their difference is 0.236 0.211 0.514 -0.005 -0.001 0.025 GPa. From the first points, with the atoms clamped, it is 0.239 0.229 0.707 -0.010 -0.010 0.038 GPa. The atoms relaxed away from where the strain put them. Taking half the difference between the two signs, the root mean square and the largest shift of each element are, in mÅ: Na 11.6 and 14.1; Cl 15.3 and 28.2; K 6.8 and 7.1; Ca 8.3 and 10.8; Ag 13.6 and 17.5; Hg 14.4 and 14.4.

Strain 4. Less the offset, the relaxed stress is -0.012 0.012 -0.013 0.158 0.034 0.005 GPa, and the opposite strain's -0.005 -0.030 0.001 -0.158 -0.036 -0.005. Half their difference is -0.003 0.021 -0.007 0.158 0.035 0.005 GPa. From the first points, with the atoms clamped, it is -0.005 0.015 -0.014 0.253 0.063 -0.002 GPa. The atoms relaxed away from where the strain put them. Taking half the difference between the two signs, the root mean square and the largest shift of each element are, in mÅ: Na 18.4 and 22.4; Cl 10.8 and 16.5; K 10.9 and 11.7; Ca 8.3 and 12.7; Ag 12.7 and 14.7; Hg 17.0 and 17.0.

Strain 5. Less the offset, the relaxed stress is 0.020 0.015 -0.004 0.036 0.142 0.008 GPa, and the opposite strain's -0.040 -0.027 -0.004 -0.034 -0.149 -0.007. Half their difference is 0.030 0.021 0.000 0.035 0.146 0.008 GPa. From the first points, with the atoms clamped, it is 0.011 -0.003 -0.015 0.063 0.270 -0.005 GPa. The atoms relaxed away from where the strain put them. Taking half the difference between the two signs, the root mean square and the largest shift of each element are, in mÅ: Na 14.9 and 18.1; Cl 15.5 and 25.7; K 14.0 and 14.6; Ca 16.4 and 24.0; Ag 13.2 and 15.9; Hg 3.8 and 3.8.

Strain 6. Less the offset, the relaxed stress is -0.027 -0.013 0.038 0.006 0.007 0.166 GPa, and the opposite strain's 0.015 0.003 -0.040 -0.003 -0.010 -0.159. Half their difference is -0.021 -0.008 0.039 0.005 0.008 0.163 GPa. From the first points, with the atoms clamped, it is -0.057 -0.020 0.057 -0.002 -0.005 0.198 GPa. The atoms relaxed away from where the strain put them. Taking half the difference between the two signs, the root mean square and the largest shift of each element are, in mÅ: Na 11.2 and 14.2; Cl 7.6 and 17.2; K 11.0 and 13.6; Ca 9.0 and 16.3; Ag 8.9 and 9.6; Hg 13.7 and 13.7.

### Checks

The energies give a second estimate of each strain's stiffness, ε·Cε/|ε|², which owes nothing to the stresses. It can be much noisier, since the number of plane waves changes in steps with the cell, and so is only a check against gross errors. The sag is the work done on a cell, by the trapezoid rule, less its rise in energy, as a mean over the two signs. It is near zero if the response is linear, and large if the atoms or electrons fell into another state.

| strain | stiffness from the stresses (GPa) | from the energies (GPa) | mean sag (meV/atom) | largest shift of an atom (mÅ) | largest stress that the fit misses (GPa) |
| --- | --- | --- | --- | --- | --- |
| 1 | 54.5 | 54.6 | -0.001 | 37.5 | 0.001 |
| 2 | 50.2 | 50.6 | -0.003 | 38.3 | 0.001 |
| 3 | 51.4 | 51.4 | 0.000 | 29.8 | 0.001 |
| 4 | 10.5 | 10.5 | 0.000 | 40.3 | 0.000 |
| 5 | 9.7 | 9.8 | 0.000 | 28.8 | 0.000 |
| 6 | 10.9 | 10.9 | -0.001 | 24.9 | 0.001 |

To test the k-mesh, strain 1's relaxed cells were calculated again on a 3×3×3 mesh, without relaxing further. Less the offset, the stress came out, in GPa, as:

```
strain 1          0.5158 0.1649 0.2240 0.0000 0.0161 -0.0141
strain 1 reversed -0.5723 -0.1819 -0.2450 0.0040 -0.0223 0.0171
```

Divided by the strain's smallest component, 1%, the change in half their difference moves a constant by at most 0.05 GPa.

To test the strain's size, strain 6 was repeated at half of it.

For ε₆ = 0.75%, the points were:

```
point 1
DAV:  24    -0.510532701200E+03   -0.22449E-05   -0.22717E-06  6296   0.867E-03
   1 F= -.51053270E+03 E0= -.51053270E+03  d E =-.192590E-28  mag=     1.0002
  in kB      -0.48271    -0.67720    -1.08745    -1.01190     0.00384     0.05167
  largest force 16.2 meV/Å
point 2
DAV:   9    -0.510533181638E+03    0.17163E-05   -0.42209E-06  6816   0.112E-02
   1 F= -.51053318E+03 E0= -.51053318E+03  d E =-.997311E-37  mag=     1.0000
  in kB      -0.70019    -0.75723    -1.00497    -0.81958    -0.03162    -0.02305
  largest force 6.1 meV/Å
point 3
DAV:   8    -0.510533164151E+03   -0.15851E-05   -0.57802E-06  6952   0.125E-02
   1 F= -.51053316E+03 E0= -.51053316E+03  d E =-.636611E-31  mag=     1.0000
  in kB      -0.68880    -0.76070    -1.03199    -0.84203    -0.04434    -0.01577
  largest force 5.3 meV/Å
point 4
DAV:   9    -0.510532659577E+03   -0.17462E-05   -0.16653E-05  8832   0.156E-02
   1 F= -.51053266E+03 E0= -.51053266E+03  d E =-.195597E-27  mag=     1.0000
  in kB      -0.68591    -0.77992    -1.09255    -0.86645    -0.06317     0.00202
  largest force 19.4 meV/Å
point 5
DAV:  14    -0.510533123025E+03   -0.40396E-07   -0.51181E-07  4784   0.433E-03
   1 F= -.51053312E+03 E0= -.51053312E+03  d E =-.495665E-26  mag=     1.0000
  in kB      -0.65684    -0.74023    -1.02960    -0.85301    -0.04396    -0.01241
  largest force 9.9 meV/Å
point 6
DAV:  14    -0.510533142490E+03    0.12587E-08   -0.11158E-07  4416   0.224E-03
   1 F= -.51053314E+03 E0= -.51053314E+03  d E =-.164108E-25  mag=     1.0000
  in kB      -0.66257    -0.75244    -1.02518    -0.85000    -0.04529    -0.00766
  largest force 2.5 meV/Å
point 7
DAV:  14    -0.510533183474E+03   -0.37791E-07   -0.40699E-07  4352   0.268E-03
   1 F= -.51053318E+03 E0= -.51053318E+03  d E =-.695719E-25  mag=     1.0000
  in kB      -0.66452    -0.74178    -1.00969    -0.83938    -0.04282    -0.01600
  largest force 6.1 meV/Å
point 8
DAV:  14    -0.510533176384E+03   -0.17804E-07   -0.19724E-07  4352   0.249E-03
   1 F= -.51053318E+03 E0= -.51053318E+03  d E =-.983914E-25  mag=     1.0000
  in kB      -0.66452    -0.74673    -1.01606    -0.84182    -0.04424    -0.01178
  largest force 9.8 meV/Å
point 9
DAV:  24    -0.510533142465E+03   -0.22780E-05   -0.23334E-06  6312   0.855E-03
   1 F= -.51053314E+03 E0= -.51053314E+03  d E =-.250743E-28  mag=     1.0002
  in kB      -0.64199    -0.73119    -1.00293    -0.85073    -0.04073    -0.00349
  largest force 3.6 meV/Å
point 10
DAV:  14    -0.510533191811E+03   -0.13461E-08   -0.28400E-07  5120   0.301E-03
   1 F= -.51053319E+03 E0= -.51053319E+03  d E =-.941813E-32  mag=     1.0000
  in kB      -0.67844    -0.75191    -1.01098    -0.82998    -0.03376    -0.02057
  largest force 3.2 meV/Å
point 11
DAV:  14    -0.510533191901E+03   -0.88039E-09   -0.95475E-09  4736   0.487E-04
   1 F= -.51053319E+03 E0= -.51053319E+03  d E =-.197773E-27  mag=     1.0000
  in kB      -0.68063    -0.75459    -1.01383    -0.83015    -0.03362    -0.02058
  largest force 3.1 meV/Å
```

For ε₆ = −0.75%, the points were:

```
point 1
DAV:  24    -0.510532936058E+03   -0.18786E-05   -0.22241E-06  6288   0.856E-03
   1 F= -.51053294E+03 E0= -.51053294E+03  d E =-.147358E-34  mag=     1.0001
  in kB      -1.05418    -0.87473    -0.51818     0.96635    -0.01706    -0.00220
  largest force 16.6 meV/Å
point 2
DAV:  10    -0.510533383954E+03   -0.13760E-06   -0.31422E-06  5712   0.917E-03
   1 F= -.51053338E+03 E0= -.51053338E+03  d E =-.291887E-24  mag=     1.0000
  in kB      -0.88933    -0.84004    -0.64838     0.78214     0.02677     0.05773
  largest force 10.2 meV/Å
point 3
DAV:  10    -0.510533306244E+03    0.15769E-06   -0.34835E-06  5808   0.897E-03
   1 F= -.51053331E+03 E0= -.51053331E+03  d E =-.737376E-23  mag=     1.0000
  in kB      -0.87609    -0.85033    -0.61470     0.80361     0.02151     0.06811
  largest force 18.0 meV/Å
point 4
DAV:  10    -0.510533378776E+03    0.28729E-06   -0.17300E-06  5160   0.737E-03
   1 F= -.51053338E+03 E0= -.51053338E+03  d E =-.489703E-21  mag=     1.0000
  in kB      -0.90790    -0.84367    -0.60198     0.83406     0.01855     0.04394
  largest force 5.5 meV/Å
point 5
DAV:  14    -0.510533405961E+03    0.11860E-08   -0.17753E-07  4712   0.215E-03
   1 F= -.51053341E+03 E0= -.51053341E+03  d E =-.134703E-19  mag=     1.0000
  in kB      -0.88878    -0.82421    -0.61668     0.79469     0.01402     0.05533
  largest force 3.8 meV/Å
point 6
DAV:  14    -0.510533413977E+03   -0.20547E-07   -0.10033E-07  4376   0.195E-03
   1 F= -.51053341E+03 E0= -.51053341E+03  d E =-.214487E-19  mag=     1.0000
  in kB      -0.87363    -0.82099    -0.61946     0.79414     0.01871     0.05683
  largest force 3.1 meV/Å
point 7
DAV:  14    -0.510533419434E+03   -0.13650E-07   -0.57228E-08  4352   0.180E-03
   1 F= -.51053342E+03 E0= -.51053342E+03  d E =-.222043E-19  mag=     1.0000
  in kB      -0.88179    -0.82636    -0.61113     0.79754     0.01793     0.05410
  largest force 2.3 meV/Å
point 8
DAV:  24    -0.510533419299E+03   -0.18961E-05   -0.22078E-06  6288   0.852E-03
   1 F= -.51053342E+03 E0= -.51053342E+03  d E =-.705881E-36  mag=     1.0001
  in kB      -0.86020    -0.80416    -0.58804     0.79694     0.02239     0.05815
  largest force 2.1 meV/Å
point 9
DAV:  14    -0.510533407590E+03    0.22264E-08   -0.98711E-08  5096   0.215E-03
   1 F= -.51053341E+03 E0= -.51053341E+03  d E =-.141164E-23  mag=     1.0000
  in kB      -0.90297    -0.83650    -0.63807     0.79325     0.02511     0.05670
  largest force 4.1 meV/Å
point 10
DAV:  14    -0.510533416746E+03   -0.52096E-08   -0.87159E-08  4736   0.192E-03
   1 F= -.51053342E+03 E0= -.51053342E+03  d E =-.267502E-21  mag=     1.0000
  in kB      -0.89979    -0.83996    -0.62403     0.79550     0.01947     0.05523
  largest force 2.4 meV/Å
point 11
DAV:  14    -0.510533416736E+03   -0.10114E-08   -0.71649E-09  4664   0.430E-04
   1 F= -.51053342E+03 E0= -.51053342E+03  d E =-.380861E-20  mag=     1.0000
  in kB      -0.89962    -0.83977    -0.62374     0.79549     0.01926     0.05509
  largest force 1.6 meV/Å
```

Less the offset, the relaxed stress is -0.013 -0.006 0.020 0.003 0.002 0.083 GPa, and the opposite strain's 0.008 0.002 -0.019 -0.002 -0.006 -0.080. Half their difference is -0.011 -0.004 0.020 0.003 0.004 0.081 GPa. Doubled, that is -0.022 -0.009 0.039 0.005 0.008 0.163 GPa, against the whole strain's -0.021 -0.008 0.039 0.005 0.008 0.163. The difference has a part of 0.0005 GPa that is common to the three normal stresses, and at most 0.0008 GPa besides. The first is read as noise in the pressure, which any strain would have, and over a normal strain of 1% it is 0.05 GPa in a constant. The second holds noise as well as any curvature, and over the whole strain's smallest component, 1.5%, it is 0.06 GPa.

### The tensor

A least-squares fit of a tensor with the crystal's symmetry to all these stresses has 15 to spare. It leaves at most 0.12 GPa unexplained in a constant, and a standard deviation of 0.06 GPa. With the atoms relaxed it is, in GPa:

```
    54.5     17.3     23.6     -0.2      2.0     -1.4
    17.3     50.2     21.1      1.4      1.4     -0.6
    23.6     21.1     51.4     -0.5      0.0      2.6
    -0.2      1.4     -0.5     10.5      2.3      0.3
     2.0      1.4      0.0      2.3      9.7      0.5
    -1.4     -0.6      2.6      0.3      0.5     10.9
```

With the atoms clamped it is:

```
    78.5     18.5     23.9     -0.4      0.8     -3.8
    18.5     77.4     22.9      1.0     -0.2     -1.4
    23.9     22.9     70.7     -1.0     -1.0      3.8
    -0.4      1.0     -1.0     16.8      4.2     -0.1
     0.8     -0.2     -1.0      4.2     18.0     -0.3
    -3.8     -1.4      3.8     -0.1     -0.3     13.2
```

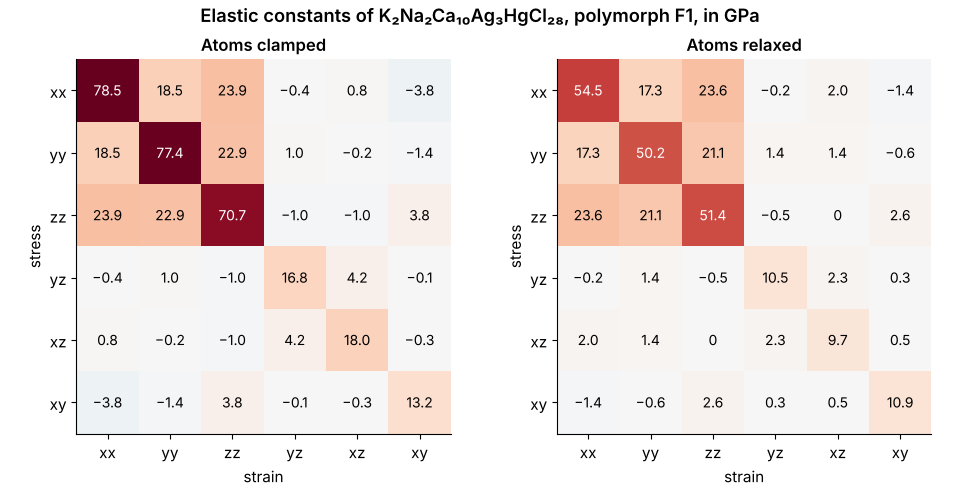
The elastic constants of polymorph F1 in GPa, with the atoms carried along by the strain (left) and after they relax (right). The atoms' own relaxation lowers the six diagonal constants by 18 to 46%.

The error bar of a constant is taken as the root of the summed squares of the fit's scatter, the change with the mesh and the change with the size of the strain, which is √(0.06² + 0.05² + 0.06²) = 0.09 GPa. A constant with an index of 1, 2 or 3 also has the noise in the pressure, which makes √(0.09² + 0.05²) = 0.11 GPa. It covers those alone, as far as the runs here test them. It leaves out the cutoff, the Fourier grids, the limit on forces, the stress left in the unstrained cell, the functional's error and the effect of temperature.

A crystal is mechanically stable if every strain costs energy, which needs all six eigenvalues to be positive in Kelvin's form, where each shear's row and column is multiplied by √2. They are 15.3, 19.0, 25.0, 30.3, 35.1 and 93.6 GPa. It is mechanically stable, since the tensor's least eigenvalue is 15.3 GPa, for a strain in the proportions ε₁ = −0.11, ε₃ = 0.08, ε₄ = −0.77, ε₅ = 1, ε₆ = −0.2. This tests uniform strains only. The atoms relax within each strained cell's own size and symmetry, so an unstable vibration need not show.

### A polycrystal's moduli

The compliance is the tensor's inverse. In 1/TPa it is:

```
   24.19    -4.14    -9.65     1.53    -5.00     5.51
   -4.14    25.14    -8.60    -3.44    -2.14     3.03
   -9.65    -8.60    27.86     1.76     3.32    -8.59
    1.53    -3.44     1.76   100.85   -23.66    -2.28
   -5.00    -2.14     3.32   -23.66   110.14    -6.38
    5.51     3.03    -8.59    -2.28    -6.38    95.47
```

Voigt's bound gives every grain the same strain. With A = C₁₁ + C₂₂ + C₃₃ = 156.1, B = C₁₂ + C₁₃ + C₂₃ = 62.0 and D = C₄₄ + C₅₅ + C₆₆ = 31.1 GPa, the bulk modulus is (A + 2B)/9 = 31.1 GPa and the shear modulus (A − B + 3D)/15 = 12.5 GPa. Reuss's bound gives every grain the same stress. The same sums of the compliance are A′ = 77.18, B′ = -22.39 and D′ = 306.46 per TPa, so the bulk modulus is 1/(A′ + 2B′) = 30.9 GPa and the shear modulus 15/(4A′ − 4B′ + 3D′) = 11.4 GPa.

Hill's means of the two bounds are K = 31.0 GPa and G = 11.9 GPa. Young's modulus is then 9KG/(3K + G) = 31.7 GPa, and Poisson's ratio (3K − 2G)/(6K + 2G) = 0.329. The universal index of anisotropy comes from the ratios of the bounds, as 5 × 12.494/11.384 + 31.118/30.867 − 6 = 0.50, where an isotropic solid has 0.

Pugh's ratio K/G is 2.60. The larger it is, the more easily the crystal shears for its resistance to compression.

### How it depends on direction

Written with four indices, C_ijkl is the entry of Voigt's matrix, and S_ijkl is that of the compliance above, halved for each of its two pairs of indices that is a shear. Along a unit vector n, Young's modulus is 1/(S_ijkl n_i n_j n_k n_l), and the linear compressibility, by which a pressure shortens that direction, is S_ijkk n_i n_j. The shear modulus and Poisson's ratio also depend on a second direction at right angles, so the table has their ranges. The squares of the three sound speeds are the eigenvalues of C_ijkl n_j n_l over the density. The directions are those of the conventional cell.

| direction | Young's modulus (GPa) | linear compressibility (1/TPa) | shear modulus (GPa) | Poisson's ratio | sound speeds (km/s) |
| --- | --- | --- | --- | --- | --- |
| [1 0 0] | 41.3 | 10.40 | 8.9 to 10.7 | 0.17 to 0.40 | 1.80, 1.96, 4.34 |
| [0 1 0] | 39.8 | 12.35 | 9.1 to 11.2 | 0.21 to 0.30 | 1.82, 2.03, 4.16 |
| [0 0 1] | 36.1 | 10.24 | 8.1 to 11.0 | 0.24 to 0.39 | 1.71, 1.97, 4.19 |
| [1 1 0] | 28.4 | 11.87 | 12.1 to 14.5 | 0.28 to 0.38 | 2.05, 2.29, 3.96 |
| [1 −1 0] | 33.4 | 11.51 | 7.7 to 17.5 | 0.16 to 0.46 | 1.64, 2.46, 4.05 |
| [1 0 1] | 24.0 | 8.41 | 12.0 to 15.1 | 0.28 to 0.52 | 2.05, 2.30, 4.00 |
| [1 0 −1] | 30.6 | 11.87 | 9.3 to 12.3 | 0.11 to 0.53 | 1.81, 2.16, 4.05 |
| [0 1 1] | 25.6 | 11.10 | 11.4 to 15.4 | 0.25 to 0.46 | 2.02, 2.32, 3.94 |
| [0 1 −1] | 28.3 | 11.36 | 9.1 to 15.5 | 0.16 to 0.52 | 1.82, 2.32, 3.95 |
| [1 1 1] | 34.6 | 9.33 | 10.3 to 11.6 | 0.27 to 0.41 | 1.97, 2.12, 4.17 |
| [1 1 −1] | 29.3 | 12.10 | 9.3 to 14.7 | 0.21 to 0.43 | 1.85, 2.30, 3.94 |
| [1 −1 1] | 24.3 | 10.35 | 12.8 to 14.1 | 0.30 to 0.45 | 2.19, 2.27, 3.87 |
| [1 −1 −1] | 23.1 | 11.98 | 14.1 to 14.7 | 0.25 to 0.48 | 2.26, 2.27, 3.81 |

Over all directions, given as Cartesian unit vectors, Young's modulus runs from 22.4 GPa along (0.50, -0.50, 0.70) to 43.3 GPa along (0.99, -0.12, 0.08), and the linear compressibility runs from 8.05 per TPa along (0.63, 0.02, 0.78) to 12.40 per TPa along (0.03, 1.00, -0.05). The shear modulus runs from 7.7 to 17.6 GPa, and Poisson's ratio from 0.05 to 0.61.

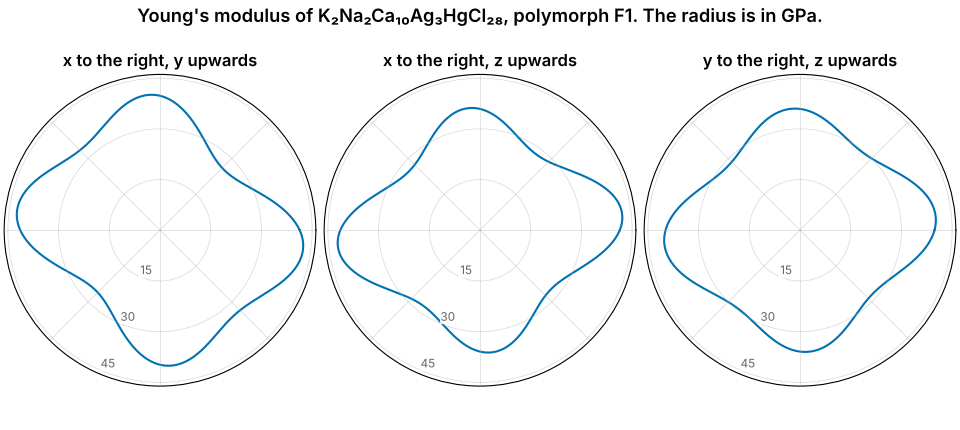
Young's modulus of polymorph F1 along each direction in the three Cartesian planes. An isotropic solid would give three equal circles. Over all directions, in these planes or not, it runs from 22.4 to 43.3 GPa.

### Sound and the Debye temperature

With the standard atomic masses, the cell's 2041.75 u in 1171.78 Å³ make a density ρ of 2.893 g/cm³. In a polycrystal the longitudinal speed is √((K + 4G/3)/ρ) = 4.027 km/s and the transverse √(G/ρ) = 2.031 km/s. With these as v_l and v_t, Debye's mean speed is v = [(2/v_t³ + 1/v_l³)/3]^(−1/3) = 2.278 km/s. Averaging the single crystal's own 1/v³ over directions gives 2.263 km/s instead. With 46 atoms in the cell, Debye's wave number is k_D = (6π² N/V)^(1/3) = 1.3247 per Å, and the Debye temperature is ħ k_D v/k_B = 230 K. It governs the lattice's heat capacity at low temperatures, and ignores the optical branches.

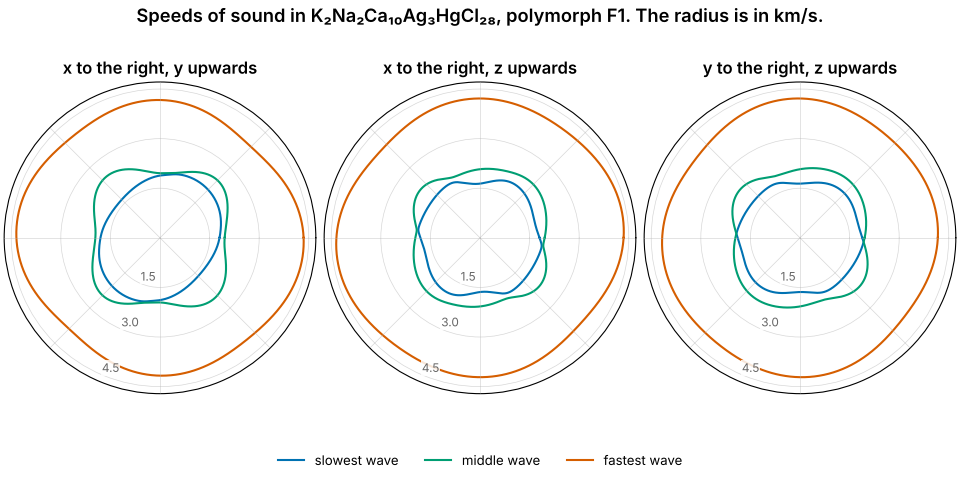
The phase speeds of the three sound waves of polymorph F1 along each direction in the three Cartesian planes. In these planes the slowest falls to 1.63 km/s, and the fastest reaches 4.36 km/s.

For error bars, the working above was repeated on 1,000 tensors. In each, every independent constant was shifted by a Gaussian draw with a standard deviation of 0.09 GPa. The noise in the pressure, 0.05 GPa, was drawn once for all the constants whose indices are both at most 3, and separately for each that has one such index. Half the range that holds the middle 68% of the results gives K = 31.0 ± 0.1 GPa, G = 11.94 ± 0.04 GPa, a Young's modulus of 31.7 ± 0.1 GPa, a Poisson's ratio of 0.329 ± 0.001, a longitudinal speed of 4.027 ± 0.004 km/s, a transverse speed of 2.031 ± 0.004 km/s and a Debye temperature of 230.5 ± 0.4 K. These leave out the uncertainty of Hill's mean itself, which the bounds put within ±0.1 GPa for K and ±0.6 GPa for G.

### Films

A film that is held to a substrate has an equal strain e in its plane and no stress on its faces. Its energy per volume is M e², where M is the plane's biaxial modulus, and its strain along the normal is proportional to e. The tensor gives these for the low-index planes:

| plane | biaxial modulus (GPa) | normal strain over e | energy at a misfit of 2% (meV/atom) |
| --- | --- | --- | --- |
| (1 0 0) | 52.0 | -0.83 | 3.3 |
| (0 1 0) | 58.9 | -0.80 | 3.7 |
| (0 0 1) | 49.7 | -0.87 | 3.2 |
| (1 1 0) | 44.2 | -1.03 | 2.8 |
| (1 0 1) | 43.0 | -0.96 | 2.7 |
| (1 0 −1) | 48.9 | -0.97 | 3.1 |
| (1 −1 0) | 53.3 | -0.88 | 3.4 |
| (0 1 1) | 45.9 | -1.01 | 2.9 |
| (0 1 −1) | 48.5 | -1.01 | 3.1 |
| (1 1 1) | 46.2 | -0.93 | 2.9 |
| (1 1 −1) | 41.4 | -1.15 | 2.6 |
| (1 −1 1) | 38.5 | -1.11 | 2.4 |
| (1 −1 −1) | 40.1 | -1.18 | 2.6 |

### How far to trust it

These are the constants of a perfect crystal at 0 K without vibrations. Warming usually softens a crystal, and pores soften a polycrystal much more. No error bar here covers the functional's own error. The cell has no centre of inversion, so a strain may polarise it. These constants are at zero electric field, and the sound speeds leave out the stiffening that such a polarisation would bring.

## Compression and biaxial strain of K2Na2Ca10Ag3HgCl28, polymorph F1

The elastic constants hold for small strains. These calculations go further, to see how the crystal stiffens under pressure, which of its bonds give way, and what it would cost to hold it to a substrate. They also follow its gap.

The values are for this polymorph's structure F1-1.

### The set-up

The settings and the unstrained structure are those of the elastic constants: VASP with plane waves up to 600 eV and r²SCAN+rVV10, in a cell of 46 atoms with a 3×2×2 k-mesh. There is no spin–orbit coupling. The spins are parallel, since no other order had been established for this structure in a cell of this size. Normal stresses first have the finite basis's offset taken off, which the strained cells put at 0.082 GPa, with tension positive, times the unstrained volume over the cell's own. The unstrained cell keeps a stress of -0.003 -0.002 0.001 0.001 -0.002 0.002 GPa, with tension positive and in the order xx, yy, zz, yz, xz, xy. All pressures, stresses and energies here are counted from the unstrained cell's. A gap is the least over the k-mesh and the two k-points at which an earlier k-mesh had its band edges, so an edge that moved elsewhere, or to another k-point that was equivalent before the strain, would be missed. The k-points are in the calculated cell's reciprocal vectors. A relaxation starts from a guess in the open learned potential PET-OMat, as far as that stays near the start, and DFT takes it to forces under 10 meV/Å, or 20 after eight points. One that doesn't get there may end by repeating its best geometry. For each point the listings have VASP's last cycle, its energy in eV and its stress, and then the largest force. The stress is in kbar, in the order xx, yy, zz, xy, yz, zx, and is positive in compression, so a tenth of the mean of the first three is a pressure in GPa. The unstrained cell's last point was:

```
DAV:  14    -0.510535688943E+03    0.13657E-07   -0.12936E-08  5120   0.642E-04
   1 F= -.51053569E+03 E0= -.51053569E+03  d E =-.143459E-28  mag=     1.0000
  in kB      -0.78903    -0.79582    -0.82414    -0.01733    -0.00990     0.02104
```

The levels, in eV, are:

```
on the mesh  k = 0.3333 0.0000 0.5000  spin 1  highest filled 2.7455  lowest empty 6.3944
on the mesh  k = 0.0000 0.0000 0.0000  spin 2  highest filled 1.8862  lowest empty 3.2925
at an edge   k = 0.5000 0.0000 0.3333  spin 1  highest filled 2.7702  lowest empty 6.5483
at an edge   k = 0.0000 0.0000 0.0000  spin 1  highest filled 2.6477  lowest empty 6.0606
at an edge   k = 0.5000 0.0000 0.3333  spin 2  highest filled 1.9985  lowest empty 3.4090
at an edge   k = 0.0000 0.0000 0.0000  spin 2  highest filled 1.8864  lowest empty 3.2925
```

The gap is 3.2925 − 2.7702 = 0.5223 eV.

### Under pressure

At each pressure the cell and the atoms relax to the least enthalpy, E + PV. The cell keeps its atoms and whatever symmetry it has, so a transition that needs a larger or less symmetric one would not show. Space groups are those found within 0.01 Å.

At a target of 0.50 GPa the points were:

```
point 1
DAV:  22    -0.510506412698E+03   -0.19880E-05   -0.73826E-06  7544   0.127E-02
   1 F= -.51050641E+03 E0= -.51050641E+03  d E =-.296403E-31  mag=     1.0002
  in kB       4.18105     4.22805     4.17077     0.02858     0.03622     0.02745
  largest force 39.2 meV/Å
point 2
DAV:  13    -0.510509568652E+03   -0.59068E-06   -0.24107E-06  5904   0.839E-03
   1 F= -.51050957E+03 E0= -.51050957E+03  d E =-.370785E-36  mag=     1.0000
  in kB       3.97838     4.00132     3.96640    -0.04597    -0.05542     0.00992
  largest force 34.9 meV/Å
point 3
DAV:  10    -0.510508203383E+03    0.12722E-05   -0.28615E-06  6072   0.973E-03
   1 F= -.51050820E+03 E0= -.51050820E+03  d E =-.120114E-23  mag=     1.0000
  in kB       4.14491     4.14372     4.08000    -0.02314    -0.01076     0.02483
  largest force 6.9 meV/Å
```

The last point's cell, positions and forces are:

```
  volume of cell :     1153.91
      direct lattice vectors                 reciprocal lattice vectors
     8.701615683 -0.000377102  0.010170362     0.114902122  0.019619984  0.017038906
    -1.979729982 11.597658250 -0.004148875    -0.000028575  0.086229315  0.027645941
    -1.069491299 -3.666049741 11.433519283    -0.000102218  0.000013838  0.087457010

 POSITION                                       TOTAL-FORCE (eV/Angst)
 -----------------------------------------------------------------------------------
      5.41915     -1.18216      4.48161         0.000048     -0.000037     -0.000305
      2.70994     -3.63030     11.35737         0.006222      0.002474     -0.001786
      2.55268      4.08070      8.54532         0.000420     -0.000139      0.000371
      4.18787      5.66329      0.27534        -0.000708      0.000162      0.000440
      2.50808     -1.23359      9.59682        -0.000020      0.000760      0.000995
      0.78599      5.37875      2.10434        -0.001539     -0.000320     -0.000443
      6.80566      2.91154      0.10955        -0.000324      0.001429      0.001260
     -0.18671      7.34998      5.05681        -0.000190     -0.000751     -0.001258
      2.70758     -1.03338      3.57152         0.000105      0.000278     -0.001056
     -0.33779      7.17150      8.49813        -0.000382     -0.000802      0.000136
      6.09330      9.94730      5.07960         0.000320      0.000142     -0.000977
      5.01474      6.49667      6.70513        -0.000067     -0.000980     -0.000770
     -1.06018      3.65949      6.59989        -0.000402     -0.000236     -0.000514
      3.53806      2.23223      1.85898        -0.000137      0.000740      0.000960
     -0.18802      1.87528      9.78179        -0.001138      0.000980      0.002805
      3.44919      7.83869      3.28130         0.000042     -0.000912     -0.000869
     -0.81950     -1.69607      8.52635         0.000222      0.001127      0.000604
      0.98997     -0.06804      0.24628         0.000294     -0.000515      0.001008
      5.87532      4.60649      9.55549         0.000060     -0.001484      0.001121
      6.06392     -0.38872      1.97705         0.000459     -0.000551      0.000108
      1.50327      8.87259      0.10946        -0.001159     -0.001643      0.000848
      5.13635      1.52997      5.06639         0.000188      0.001021     -0.000091
      6.02970      4.78708      3.48695         0.000056      0.000117     -0.000706
      4.99681      1.35037      8.48750         0.000552      0.001315      0.000816
      2.75096      4.13300      5.11069         0.000150      0.000309     -0.000557
      1.62825      0.69204      6.68839        -0.000403      0.001116     -0.000103
      2.26774      9.42542      6.62325        -0.000389      0.000134     -0.000784
      6.91462      8.19053      1.92174        -0.000705     -0.000013     -0.000908
      3.14385      7.66031      9.81630         0.000250     -0.000905      0.001082
      0.05885      1.99542      3.26627        -0.000107      0.000373     -0.000183
      1.11926      2.98369      0.15003        -0.000433      0.000480      0.001160
      4.50670      8.71848      0.14212        -0.000153     -0.001028      0.000589
      5.89169      7.35685      4.32104         0.000565     -0.000490     -0.000933
      2.38311      1.46014      9.18699         0.002015      0.000341     -0.001772
      1.55321     -2.05902      6.89904         0.000139     -0.000069      0.000090
     -0.12448      4.47204      8.97968        -0.000653     -0.000488      0.001077
      6.14900      2.20936      2.61623        -0.000034     -0.000001     -0.001703
      2.50218      1.55951      4.29604         0.001605      0.001139     -0.000518
      5.74406      7.29910      9.23428        -0.000647     -0.000626      0.000947
      4.92689      3.74265      6.93408         0.000882     -0.000073     -0.000120
      5.20149     -1.35525      8.94654        -0.001109     -0.000430      0.002052
      0.84292      8.03713      2.58250        -0.001789     -0.001081     -0.001702
      0.09735      4.62954      4.54231        -0.002502     -0.001430     -0.001149
      3.39362      5.00927      2.67789        -0.000833     -0.000242      0.000920
     -0.00498     -0.71490      2.59540         0.001045     -0.000130     -0.000629
      7.07978      5.77575      0.13540         0.000181      0.000938      0.000446
 -----------------------------------------------------------------------------------
    total drift:                                0.007320      0.006249     -0.006734
```

The levels, in eV, are:

```
on the mesh  k = 0.3333 0.0000 0.5000  spin 1  highest filled 2.9219  lowest empty 6.5595
on the mesh  k = 0.0000 0.0000 0.0000  spin 2  highest filled 2.0282  lowest empty 3.4626
at an edge   k = 0.5000 0.0000 0.3333  spin 1  highest filled 2.9468  lowest empty 6.7064
at an edge   k = 0.0000 0.0000 0.0000  spin 1  highest filled 2.8234  lowest empty 6.2298
at an edge   k = 0.5000 0.0000 0.3333  spin 2  highest filled 2.1370  lowest empty 3.5810
at an edge   k = 0.0000 0.0000 0.0000  spin 2  highest filled 2.0285  lowest empty 3.4629
```

The gap is 3.4626 − 2.9468 = 0.5158 eV.

At a target of 1.50 GPa the points were:

```
point 1
DAV:  22    -0.510295393543E+03   -0.18894E-05   -0.39103E-06  6288   0.120E-02
   1 F= -.51029539E+03 E0= -.51029539E+03  d E =-.631088E-25  mag=     1.0003
  in kB      14.10102    14.29012    14.14724     0.13888     0.09804    -0.01784
  largest force 121.1 meV/Å
point 2
DAV:  14    -0.510315857525E+03   -0.63837E-06   -0.14173E-06  6056   0.664E-03
   1 F= -.51031586E+03 E0= -.51031586E+03  d E =-.892687E-23  mag=     1.0000
  in kB      13.39368    13.63795    13.55875    -0.15984    -0.14362    -0.04001
  largest force 153.5 meV/Å
point 3
DAV:  13    -0.510309963247E+03   -0.20317E-05   -0.14658E-05  9504   0.130E-02
   1 F= -.51030996E+03 E0= -.51030996E+03  d E =-.654505E-33  mag=     1.0000
  in kB      13.99841    13.99771    14.21674     0.10727    -0.02475    -0.04005
  largest force 21.6 meV/Å
point 4
DAV:  10    -0.510308170136E+03   -0.73058E-07   -0.39479E-06  7192   0.101E-02
   1 F= -.51030817E+03 E0= -.51030817E+03  d E =-.395789E-15  mag=     1.0000
  in kB      14.20852    14.21300    14.13576    -0.05791     0.00100     0.02425
  largest force 12.5 meV/Å
point 5
DAV:   7    -0.510309749275E+03    0.67312E-06   -0.22002E-05  8712   0.184E-02
   1 F= -.51030975E+03 E0= -.51030975E+03  d E =-.391377E-15  mag=     1.0000
  in kB      14.17766    14.20065    14.05194    -0.11116     0.00207     0.02530
  largest force 13.5 meV/Å
point 6
DAV:   7    -0.510310375273E+03    0.22424E-05   -0.16680E-05  8024   0.175E-02
   1 F= -.51031038E+03 E0= -.51031038E+03  d E =-.948653E-15  mag=     1.0000
  in kB      14.08619    14.08871    14.05546     0.00234    -0.00252     0.01385
  largest force 9.5 meV/Å
```

The last point's cell, positions and forces are:

```
  volume of cell :     1121.57
      direct lattice vectors                 reciprocal lattice vectors
     8.622165212 -0.004904863  0.032012700     0.115928758  0.019893081  0.016889115
    -1.967713466 11.474351372 -0.008622575    -0.000053920  0.087162598  0.027877359
    -1.029077457 -3.625698994 11.334282441    -0.000327472  0.000010123  0.088201411

 POSITION                                       TOTAL-FORCE (eV/Angst)
 -----------------------------------------------------------------------------------
      5.35933     -1.16977      4.44737        -0.001286      0.001028      0.000807
      2.74604     -3.59096     11.26096        -0.000840      0.000271      0.000798
      2.57767      4.05351      8.48981         0.001415     -0.000484      0.000802
      4.14315      5.59154      0.30244         0.000758     -0.000110      0.000002
      2.52406     -1.23417      9.52272        -0.000172     -0.001395      0.000661
      0.75616      5.31601      2.05757        -0.000803      0.000292      0.000184
      6.74053      2.86258      0.11332        -0.001396     -0.000943     -0.000132
     -0.18312      7.26437      5.01687         0.000168      0.001246      0.001001
      2.66946     -1.02852      3.60114        -0.000467      0.001196     -0.001136
     -0.28191      7.09555      8.40911        -0.000243     -0.000187      0.001051
      7.98328     -1.59825      5.08387        -0.000059      0.000968      0.000185
      4.97236      6.44677      6.67871         0.000890      0.000256     -0.000027
     -1.01385      3.54709      6.53843        -0.000021      0.000498      0.000754
      3.49457      2.20878      1.84177        -0.001704      0.000296      0.000259
     -0.16568      1.83837      9.69257         0.000117      0.000144      0.000800
      3.40953      7.75789      3.25714         0.001278      0.001029     -0.000211
     -0.75638     -1.65454      8.46013        -0.000859     -0.001582     -0.000945
      1.00490     -0.07500      0.26577        -0.001294     -0.000761     -0.001437
      5.85606      4.54539      9.49452         0.000801     -0.000418      0.000127
      5.97199     -0.39724      1.95109         0.001419     -0.002198     -0.000906
      1.48331      8.77333      0.10024         0.000486     -0.001009     -0.000374
      5.09357      1.49885      5.04335        -0.000733      0.002310     -0.000528
      5.97042      4.73080      3.51490        -0.000591      0.000465      0.001091
      5.00494      1.33297      8.42022         0.000977     -0.000698      0.000162
      2.72017      4.12227      5.10493        -0.000148      0.001216      0.000835
      1.61011      0.71329      6.65075         0.001012      0.000323      0.001064
      2.28682      9.26072      6.56125        -0.000482      0.001156     -0.000927
      6.83740      8.11082      1.91568        -0.002095      0.002110      0.000418
      3.14148      7.55561      9.73367        -0.001209     -0.001894     -0.001998
      0.05419      1.98289      3.22757        -0.001802      0.000706      0.000703
      1.11093      2.94694      0.13989        -0.000324     -0.001102      0.000232
      4.46270      8.61498      0.14323        -0.000548      0.001293     -0.000454
      5.82880      7.29855      4.30768        -0.000585     -0.001205      0.000967
      2.40451      1.44345      9.12769        -0.001612      0.001491     -0.001807
      1.57467     -2.02313      6.82111        -0.000541     -0.000330     -0.000081
     -0.08565      4.41869      8.88256        -0.002186      0.000425      0.000564
      6.08465      2.18608      2.60301         0.002412     -0.001915     -0.000238
      2.47356      1.56521      4.27278         0.003481     -0.000303      0.000097
      5.73844      7.22313      9.18399        -0.000001      0.001167      0.001379
      4.91347      3.70645      6.87388        -0.000199     -0.000659      0.000155
      5.19680     -1.35224      8.86163        -0.000164      0.001718      0.001597
      0.82665      7.95560      2.55354        -0.002399     -0.000790     -0.001571
      0.09013      4.58694      4.50045         0.002363      0.001017      0.002147
      3.34430      4.95428      2.68478        -0.000291     -0.001941     -0.000538
     -0.03265     -0.69865      2.58505         0.001768      0.002131      0.000344
      7.02766      5.71690      0.14282         0.005706     -0.004827     -0.005875
 -----------------------------------------------------------------------------------
    total drift:                                0.009313     -0.006471     -0.001744
```

The levels, in eV, are:

```
on the mesh  k = 0.3333 0.0000 0.5000  spin 1  highest filled 3.2650  lowest empty 6.8685
on the mesh  k = 0.0000 0.0000 0.0000  spin 2  highest filled 2.3025  lowest empty 3.7928
at an edge   k = 0.5000 0.0000 0.3333  spin 1  highest filled 3.2901  lowest empty 6.9959
at an edge   k = 0.0000 0.0000 0.0000  spin 1  highest filled 3.1621  lowest empty 6.5480
at an edge   k = 0.5000 0.0000 0.3333  spin 2  highest filled 2.3979  lowest empty 3.9164
at an edge   k = 0.0000 0.0000 0.0000  spin 2  highest filled 2.3024  lowest empty 3.7925
```

The gap is 3.7925 − 3.2901 = 0.5024 eV.

At a target of 3.00 GPa the points were:

```
point 1
DAV:  22    -0.509673935947E+03   -0.19645E-05   -0.72022E-06  7592   0.107E-02
   1 F= -.50967394E+03 E0= -.50967394E+03  d E =-.430197E-24  mag=     1.0005
  in kB      29.38540    29.59373    29.37109     0.18502     0.25668    -0.04733
  largest force 238.1 meV/Å
point 2
DAV:  14    -0.509785568489E+03   -0.69428E-06   -0.29668E-06  6360   0.980E-03
   1 F= -.50978557E+03 E0= -.50978557E+03  d E =-.320688E-26  mag=     1.0000
  in kB      27.38519    27.79994    28.26962     0.09990    -0.32178    -0.14095
  largest force 204.5 meV/Å
point 3
DAV:  11    -0.509741277545E+03   -0.19694E-05   -0.15933E-05 10248   0.158E-02
   1 F= -.50974128E+03 E0= -.50974128E+03  d E =-.517515E-15  mag=     1.0000
  in kB      28.82619    28.79623    28.79154     0.01308    -0.01844     0.05004
  largest force 16.4 meV/Å
point 4
DAV:  12    -0.509728624326E+03   -0.85233E-06   -0.21245E-06  5560   0.838E-03
   1 F= -.50972862E+03 E0= -.50972862E+03  d E =-.108563E-29  mag=     1.0000
  in kB      29.28517    29.28705    29.27962     0.00251    -0.00444     0.01720
  largest force 11.9 meV/Å
point 5
DAV:  10    -0.509732284456E+03    0.90235E-06   -0.39160E-06  5744   0.108E-02
   1 F= -.50973228E+03 E0= -.50973228E+03  d E =-.452416E-26  mag=     1.0000
  in kB      29.25183    29.23920    29.20118    -0.02160    -0.00678     0.00761
  largest force 8.0 meV/Å
```

The last point's cell, positions and forces are:

```
  volume of cell :     1079.97
      direct lattice vectors                 reciprocal lattice vectors
     8.516403193 -0.007618273  0.074551917     0.117294168  0.020233629  0.016494787
    -1.947307746 11.307843473 -0.023696434    -0.000167902  0.088464415  0.028220219
    -0.959233332 -3.577761767 11.209818907    -0.000780430  0.000052439  0.089157462

 POSITION                                       TOTAL-FORCE (eV/Angst)
 -----------------------------------------------------------------------------------
      5.29016     -1.14095      4.41011        -0.000879     -0.000320     -0.000796
      2.79676     -3.53654     11.14441         0.001083      0.000160     -0.000732
      2.63602      4.00612      8.43225         0.000403      0.000811     -0.002218
      4.08564      5.48601      0.35056        -0.000770      0.000218      0.000273
      2.56045     -1.24312      9.43171         0.000658     -0.000823     -0.001341
      0.71680      5.23646      2.00383         0.003904     -0.000039      0.002602
      6.65275      2.78894      0.11449         0.000188     -0.004699      0.001072
     -0.17549      7.15274      4.95546         0.000411      0.000495      0.001078
      2.62241     -1.01201      3.64312        -0.000883      0.000173      0.002985
     -0.18969      6.98510      8.28672        -0.000299      0.002201     -0.001145
      7.86884     -1.51999      5.10870        -0.001636      0.000404      0.002284
      4.94098      6.37861      6.65826         0.000233      0.001110     -0.000938
     -0.93597      3.38057      6.45751         0.000958      0.000117     -0.001717
      3.43814      2.17897      1.82712         0.000681     -0.000445      0.001356
     -0.10857      1.78733      9.58699         0.002250     -0.001626     -0.007498
      3.36333      7.65515      3.21884         0.000179      0.001017      0.001697
     -0.65822     -1.61109      8.37972         0.000004     -0.001321     -0.001969
      1.02252     -0.08377      0.29544        -0.000722     -0.000857      0.001674
      5.85284      4.45644      9.42340         0.000240      0.002789     -0.002659
      5.86367     -0.40323      1.92630        -0.001416      0.000658      0.002482
      1.46068      8.64084      0.07661         0.000509      0.002185     -0.000779
      5.03871      1.46678      5.01564        -0.000825     -0.001682      0.000044
      5.88575      4.65821      3.57034        -0.001251     -0.000541      0.001860
      5.03913      1.29958      8.33808        -0.001060     -0.001595     -0.003698
      2.67972      4.11553      5.12134         0.000238      0.000065     -0.000385
      1.61021      0.73713      6.61531         0.000218     -0.001027     -0.001235
      2.32514      9.03314      6.47026        -0.000296     -0.001176     -0.000307
      6.73867      8.00048      1.91349        -0.000265     -0.000954      0.003044
      3.15569      7.40487      9.62627         0.000319      0.002429     -0.000309
      0.05156      1.96805      3.17246         0.000106     -0.001435      0.000669
      1.09947      2.89991      0.13232         0.000735     -0.002136      0.000099
      4.40728      8.47184      0.15170         0.000035      0.000849      0.000904
      5.74692      7.22884      4.29966         0.000212      0.001069     -0.000312
      2.45998      1.41380      9.06242        -0.003481     -0.002566     -0.000187
      1.61396     -1.97784      6.72325         0.000370     -0.000673      0.000402
     -0.01201      4.33820      8.74804        -0.002172     -0.000878      0.000561
      6.00319      2.16198      2.58728         0.001198      0.001244     -0.000246
      2.43628      1.58450      4.25290         0.001510      0.000557     -0.000146
      5.75184      7.11441      9.13487         0.000402     -0.000372     -0.001005
      4.91493      3.65908      6.79999        -0.002003     -0.001241      0.002424
      5.20335     -1.36281      8.74981        -0.000903     -0.001609     -0.003365
      0.80855      7.85465      2.50756        -0.000694     -0.000659      0.001023
      0.08035      4.52703      4.45121         0.004540      0.003039      0.004483
      3.27122      4.88050      2.71215         0.000426      0.000363     -0.000069
     -0.06368     -0.68357      2.57742        -0.003026      0.005556      0.001633
      6.95184      5.62626      0.15424         0.000574      0.001168     -0.001596
 -----------------------------------------------------------------------------------
    total drift:                                0.011207      0.001909     -0.001079
```

The levels, in eV, are:

```
on the mesh  k = 0.3333 0.0000 0.5000  spin 1  highest filled 3.7332  lowest empty 7.2830
on the mesh  k = 0.0000 0.0000 0.0000  spin 2  highest filled 2.6744  lowest empty 4.2435
at an edge   k = 0.5000 0.0000 0.3333  spin 1  highest filled 3.7600  lowest empty 7.3712
at an edge   k = 0.0000 0.0000 0.0000  spin 1  highest filled 3.6232  lowest empty 6.9772
at an edge   k = 0.5000 0.0000 0.3333  spin 2  highest filled 2.7491  lowest empty 4.3773
at an edge   k = 0.0000 0.0000 0.0000  spin 2  highest filled 2.6744  lowest empty 4.2434
```

The gap is 4.2434 − 3.7600 = 0.4834 eV.

Together, the points are:

| pressure (GPa) | volume (Å³/atom) | energy (meV/atom) | a, b, c (Å) | space group | gap (eV) | cell's moment (μB) | largest atom's moment (μB) | Ag–Cl (Å) | Ca–Cl (Å) | Hg–Cl (Å) | K–Cl (Å) | Na–Cl (Å) |
| --- | --- | --- | --- | --- | --- | --- | --- | --- | --- | --- | --- | --- |
| 0.000 | 25.474 | 0.00 | 8.7448, 11.8340, 12.1129 | P1 | 0.522 | 1.00 | 0.36 | 2.7739 | 2.7538 | 3.0538 | 3.1882 | 2.8838 |
| 0.494 | 25.085 | 0.60 | 8.7016, 11.7654, 12.0544 | P1 | 0.516 | 1.00 | 0.36 | 2.7624 | 2.7440 | 3.0357 | 3.1679 | 2.8645 |
| 1.492 | 24.382 | 4.90 | 8.6222, 11.6419, 11.9445 | P1 | 0.502 | 1.00 | 0.35 | 2.7414 | 2.7269 | 3.0021 | 3.1311 | 2.8300 |
| 3.010 | 23.478 | 17.47 | 8.5167, 11.4743, 11.8060 | P1 | 0.483 | 1.00 | 0.35 | 2.7151 | 2.7052 | 2.9610 | 3.0831 | 2.7875 |

By 3.01 GPa the crystal's lengths have changed by -2.68% on average, and its mean bond lengths by -2.12% for Ag–Cl, -1.76% for Ca–Cl, -3.04% for Hg–Cl, -3.30% for K–Cl and -3.34% for Na–Cl. The columns of bonds follow the same pairs of atoms at every pressure, those that at rest are within 1.2 times an atom's nearest distance and under 1 Å longer than the sum of the covalent radii, or else under 1.1 times that sum, counting only a cation's distances to anions.

The Birch–Murnaghan equation of third order is P = (3K/2)(x⁷ − x⁵)[1 + (3/4)(K′ − 4)(x² − 1)], with x = (V₀/V)^(1/3). With V₀ held at 25.474 Å³/atom, a fit to 4 points gives K = 31.07 ± 0.03 GPa and K′ = 4.20 ± 0.03, where the error bars are the standard errors of the fit. It returns the pressures 0.000 0.493 1.492 3.010 GPa, and misses none by more than 0.001. A single crystal under pressure has the same stress everywhere, so K should equal Reuss's bound from the elastic tensor, which is 30.9 GPa.

The parabola through the three points nearest to zero pressure gives the gap a slope of -13.1 ± 0.7 meV/GPa. Against the logarithm of the volume the slope, which is the gap's deformation potential, is +0.41 ± 0.02 eV. The error bar is the largest change as further points join the fit.

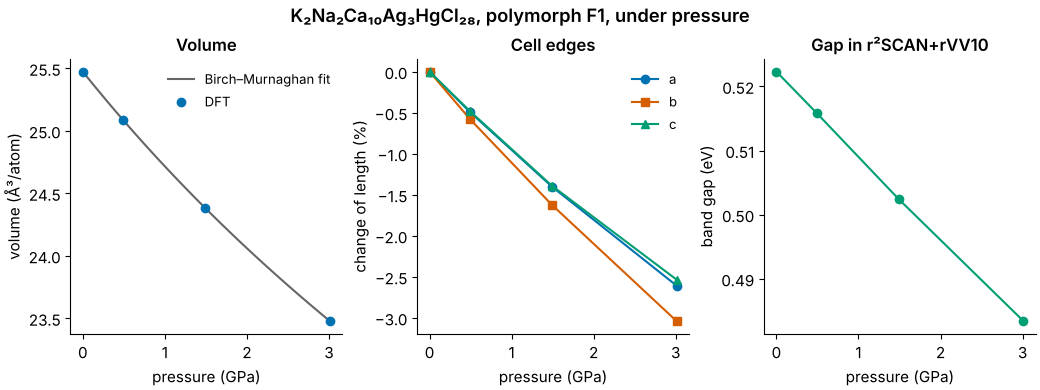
The volume of polymorph F1 against pressure (left), and the change in its cell's edges (middle) and its gap in DFT (right). That is the conventional P1 cell of these runs, whose a, b and c at rest are 8.74, 11.83 and 12.11 Å. At 3.01 GPa the volume is 7.8% smaller than at rest.

### As a strained film

The (0 0 1) planes are the lattice's most widely spaced, with the normal (0.00, 0.00, 1.00), and are the one orientation tried for a film. That plane is stretched or squeezed equally in all directions, as a substrate would hold it, with a positive misfit for a stretch, while the atoms, the thickness and the tilt of the cell's third axis relax. The cell is bulk crystal, with no surface or interface.

At a misfit of -2.0% the points were:

```
point 1
DAV:  22    -0.510383305876E+03   -0.21980E-05   -0.14059E-05  9624   0.142E-02
   1 F= -.51038331E+03 E0= -.51038331E+03  d E =-.269832E-27  mag=     1.0001
  in kB       9.28679     8.95532    -1.75686    -1.26226     0.05216     0.12285
  largest force 18.8 meV/Å
point 2
DAV:  10    -0.510384827964E+03    0.28744E-06   -0.14877E-05  9632   0.167E-02
   1 F= -.51038483E+03 E0= -.51038483E+03  d E =-.740392E-38  mag=     1.0000
  in kB       9.70185     9.39541    -0.97853    -1.20069     0.01188     0.04090
  largest force 14.5 meV/Å
point 3
DAV:   9    -0.510384819423E+03   -0.86936E-06   -0.21957E-05 10488   0.190E-02
   1 F= -.51038482E+03 E0= -.51038482E+03  d E =-.432350E-37  mag=     1.0000
  in kB       9.79984     9.48967    -0.59528    -1.17185    -0.03589    -0.01241
  largest force 14.5 meV/Å
point 4
DAV:  10    -0.510384980302E+03    0.40491E-07   -0.21255E-06  5312   0.104E-02
   1 F= -.51038498E+03 E0= -.51038498E+03  d E =-.430042E-32  mag=     1.0000
  in kB       9.71707     9.39619    -0.79363    -1.19662    -0.01795     0.02066
  largest force 7.5 meV/Å
```

The last point's cell, positions and forces are:

```
  volume of cell :     1146.22
      direct lattice vectors                 reciprocal lattice vectors
     8.569886912  0.000110855  0.033397840     0.116623768  0.019888741  0.016327133
    -1.949127055 11.432368215 -0.003728289    -0.000106260  0.087461621  0.026976083
    -1.021833148 -3.608071465 11.694032685    -0.000333108 -0.000028917  0.085475670

 POSITION                                       TOTAL-FORCE (eV/Angst)
 -----------------------------------------------------------------------------------
      5.34030     -1.15990      4.60768         0.000072     -0.000378     -0.000668
      2.71867     -3.56806     11.67216         0.001080     -0.002554      0.002462
      2.54925      4.04282      8.73464         0.000108     -0.000946      0.000467
      4.08629      5.55580      0.26183         0.002625     -0.000373      0.002078
      2.48065     -1.23401      9.83405        -0.000186      0.000304      0.000772
      0.75510      5.28046      2.15980        -0.000538      0.000880     -0.002053
      6.67154      2.83297      0.11964         0.001341      0.001864     -0.000341
     -0.12631      7.26104      5.14615        -0.000060     -0.000328     -0.000887
      2.67384     -1.00047      3.66436        -0.000235     -0.000523     -0.000040
     -0.27908      7.06508      8.65097        -0.000769     -0.000880     -0.000447
      7.97104     -1.58233      5.23448        -0.000608     -0.000552     -0.000876
      4.99563      6.43474      6.90007        -0.001767     -0.000176      0.000118
     -0.99166      3.61191      6.77732        -0.000198     -0.000118     -0.000290
      3.44201      2.20265      1.96118         0.000879      0.000963     -0.000339
     -0.18863      1.82128     10.00066        -0.001439      0.000152      0.002955
      3.39925      7.71637      3.38684         0.000224      0.000311     -0.001134
     -0.77139     -1.64720      8.70252        -0.000636      0.000136      0.000468
     -0.99301     11.34778      0.21246        -0.000070     -0.000380      0.002798
      5.79633      4.52461      9.78624        -0.000185     -0.001431      0.001187
      5.95414     -0.41293      2.04290         0.000290      0.000562     -0.001387
      1.46092      8.70909      0.10349        -0.001155     -0.000850      0.000496
      5.10583      1.53240      5.16912        -0.000045     -0.000401     -0.000680
      5.95494      4.73649      3.57046         0.000183     -0.000944      0.002597
      4.97288      1.32813      8.66400        -0.000405      0.000039      0.000498
      2.73298      4.13368      5.25146        -0.001063      0.000043     -0.001790
      1.65546      0.71284      6.87292        -0.000921      0.000628      0.000007
      2.28569      9.31274      6.80952        -0.000596      0.000090     -0.000881
      6.77625      8.07243      2.03631         0.000716      0.000276     -0.001912
      3.10684      7.52493     10.06582        -0.000023     -0.000487     -0.000082
      0.05566      1.96252      3.35390         0.000156      0.000867     -0.001456
      1.11262      2.95271      0.15739         0.000445     -0.000448      0.000331
      4.46131      8.58992      0.15667        -0.000407      0.000522      0.000717
      5.81459      7.26964      4.48399         0.001113      0.000256     -0.001026
      2.38076      1.43885      9.40351        -0.001375     -0.001136     -0.001293
      1.54629     -2.03346      7.04606         0.000108      0.000321      0.000054
     -0.09945      4.40353      9.19240        -0.000082      0.000678      0.000041
      6.04914      2.18329      2.66363         0.000204     -0.000135      0.002455
      2.46709      1.56901      4.45214         0.000220     -0.001543     -0.000387
      5.69941      7.20041      9.46064        -0.001076      0.001487     -0.001928
      4.87504      3.68653      7.10235        -0.000400      0.000219     -0.000049
      5.14270     -1.34314      9.17358        -0.000927     -0.000196      0.000667
      0.83224      7.93327      2.61430         0.001206      0.000393      0.000862
      0.09986      4.56736      4.66243        -0.000426      0.000715      0.000716
      3.34889      4.94433      2.73465         0.000211      0.000935      0.002229
      0.01667     -0.69504      2.63277         0.004311      0.002694     -0.005568
      6.96761      5.69258      0.17445         0.000102     -0.000561      0.000537
 -----------------------------------------------------------------------------------
    total drift:                               -0.000962      0.002509     -0.002628
```

The levels, in eV, are:

```
on the mesh  k = 0.3333 0.0000 0.5000  spin 1  highest filled 2.9349  lowest empty 6.6021
on the mesh  k = 0.0000 0.0000 0.0000  spin 2  highest filled 2.0440  lowest empty 3.4861
at an edge   k = 0.5000 0.0000 0.3333  spin 1  highest filled 2.9566  lowest empty 6.7576
at an edge   k = 0.0000 0.0000 0.0000  spin 1  highest filled 2.8496  lowest empty 6.2703
at an edge   k = 0.5000 0.0000 0.3333  spin 2  highest filled 2.1570  lowest empty 3.5916
at an edge   k = 0.0000 0.0000 0.0000  spin 2  highest filled 2.0439  lowest empty 3.4861
```

The gap is 3.4861 − 2.9566 = 0.5295 eV.

At a misfit of +2.0% the points were:

```
point 1
DAV:  24    -0.510393796948E+03   -0.18425E-05   -0.20702E-06  6280   0.866E-03
   1 F= -.51039380E+03 E0= -.51039380E+03  d E =-.302162E-36  mag=     1.0001
  in kB     -10.03290    -9.71869     0.13225     0.69731    -0.04539    -0.05049
  largest force 25.9 meV/Å
point 2
DAV:  10    -0.510395601249E+03   -0.90629E-06   -0.94061E-06  7912   0.161E-02
   1 F= -.51039560E+03 E0= -.51039560E+03  d E =-.325235E-23  mag=     1.0000
  in kB     -10.35941    -9.99667    -0.74059     0.66168    -0.00043     0.01527
  largest force 17.7 meV/Å
point 3
DAV:  11    -0.510395524167E+03    0.79955E-06   -0.15430E-06  5584   0.746E-03
   1 F= -.51039552E+03 E0= -.51039552E+03  d E =-.519102E-19  mag=     1.0000
  in kB     -10.47787   -10.11691    -1.06661     0.65145    -0.00477     0.03935
  largest force 14.3 meV/Å
point 4
DAV:  11    -0.510395782934E+03   -0.14534E-05   -0.25859E-06  5552   0.855E-03
   1 F= -.51039578E+03 E0= -.51039578E+03  d E =-.729782E-18  mag=     1.0000
  in kB     -10.36287   -10.01323    -0.85368     0.66644    -0.00646     0.01896
  largest force 5.9 meV/Å
```

The last point's cell, positions and forces are:

```
  volume of cell :     1199.09
      direct lattice vectors                 reciprocal lattice vectors
     8.919683847  0.000100773 -0.021725880     0.112154439  0.019137386  0.017677835
    -2.028675621 11.898995299 -0.010786882     0.000067444  0.084077663  0.028079464
    -1.137871902 -3.774799221 11.305523544     0.000215592  0.000116997  0.088513102

 POSITION                                       TOTAL-FORCE (eV/Angst)
 -----------------------------------------------------------------------------------
      5.55919     -1.22861      4.41267         0.001591     -0.000139      0.001139
      0.66775      8.15309     11.18000         0.001734      0.000156     -0.003645
      2.55512      4.13758      8.43597         0.000044      0.000101      0.000217
      4.32147      5.84333      0.27225        -0.001233     -0.000742     -0.001665
      2.54074     -1.23988      9.46840        -0.000108     -0.001673     -0.000177
      0.83912      5.55191      2.10571         0.001758     -0.000519      0.001583
      7.01142      3.04350      0.10379        -0.000748     -0.001349      0.000228
     -0.25336      7.53841      5.00187         0.000776      0.000175     -0.000612
      2.77863     -1.07251      3.47796        -0.000603     -0.000629      0.000110
     -0.43260      7.35456      8.43470         0.000557      0.000630     -0.001025
      6.24875     10.12643      4.94609         0.000413     -0.001171      0.002381
      5.10674      6.60922      6.56372         0.000087      0.000374     -0.000306
     -1.15582      3.81077      6.49799        -0.000460      0.000905     -0.000007
      3.67678      2.27486      1.79537        -0.000044     -0.000535      0.000582
     -0.18479      1.97062      9.68586         0.000223     -0.000026     -0.001632
      3.53850      8.04903      3.21801        -0.000063     -0.000106     -0.000482
     -0.91119     -1.79623      8.43492         0.000370      0.000037      0.000148
      1.01230     -0.05067      0.26098         0.000794      0.001187     -0.002502
      5.99832      4.74796      9.40833         0.000038      0.001098     -0.000516
      6.27603     -0.35640      1.96210         0.001557     -0.001415      0.000422
      1.56885      9.13932      0.11453         0.000003      0.001636      0.000214
      5.21399      1.56442      4.99913         0.000082      0.000056     -0.000496
      6.15388      4.89467      3.39909        -0.000449     -0.000027     -0.000734
      5.03317      1.38083      8.40205         0.000919      0.001240      0.001463
      2.80482      4.14925      4.99677        -0.000298     -0.000646      0.001501
      1.64223      0.64608      6.57234         0.001410      0.000010     -0.000763
      2.24518      9.70305      6.51998         0.000592      0.001235     -0.000386
      7.13469      8.38167      1.82802        -0.003389      0.003238      0.001982
      3.21665      7.90380      9.68135        -0.000025      0.000003      0.000012
      0.06664      2.04271      3.22939        -0.000362     -0.001362      0.000232
      1.13944      3.05588      0.15948         0.000335      0.000303      0.000879
      4.60559      8.95774      0.13067        -0.000425     -0.000814      0.000459
      6.03397      7.50929      4.19126        -0.001345      0.000501      0.000459
      2.38873      1.49319      9.06353         0.001385     -0.001360      0.002567
      1.55661     -2.12604      6.83296         0.000605     -0.000030     -0.001193
     -0.16915      4.58948      8.87938         0.000748     -0.000723      0.000544
      6.31798      2.26255      2.59253        -0.001055      0.000663     -0.002457
      2.56446      1.55023      4.18950        -0.001518      0.000486      0.000415
      5.82842      7.47616      9.08768         0.002786     -0.000529      0.000496
      5.01089      3.83494      6.83508        -0.000219     -0.000450      0.000322
      5.28558     -1.38597      8.83909         0.002162      0.000126     -0.000656
      0.87332      8.23905      2.57654        -0.001053      0.000039     -0.002150
      0.07734      4.71757      4.45584        -0.000381     -0.000992      0.000502
      3.47395      5.12342      2.62567        -0.001183      0.001013      0.001941
      0.00425     -0.76018      2.56834        -0.000616     -0.000220     -0.001646
      7.23257      5.92573      0.09242        -0.005390      0.000247      0.002249
 -----------------------------------------------------------------------------------
    total drift:                                0.000490      0.005263      0.003515
```

The levels, in eV, are:

```
on the mesh  k = 0.3333 0.0000 0.5000  spin 1  highest filled 2.5346  lowest empty 6.1692
on the mesh  k = 0.0000 0.0000 0.0000  spin 2  highest filled 1.7252  lowest empty 3.0802
at an edge   k = 0.5000 0.0000 0.3333  spin 1  highest filled 2.5610  lowest empty 6.3154
at an edge   k = 0.0000 0.0000 0.0000  spin 1  highest filled 2.4276  lowest empty 5.8332
at an edge   k = 0.5000 0.0000 0.3333  spin 2  highest filled 1.8350  lowest empty 3.2033
at an edge   k = 0.0000 0.0000 0.0000  spin 2  highest filled 1.7253  lowest empty 3.0802
```

The gap is 3.0802 − 2.5610 = 0.5192 eV.

The stress that the unstrained cell keeps does work on any strain, which would favour one sign. So the strain energy is the energy less V₀ σ₀:ε, where ε is the whole strain of the relaxed cell. Together, the points are:

| misfit (%) | energy (meV/atom) | strain energy (meV/atom) | from the elastic tensor (meV/atom) | mean tension in the plane (GPa) | strain along the normal (%) | space group | gap (eV) | cell's moment (μB) | largest atom's moment (μB) |
| --- | --- | --- | --- | --- | --- | --- | --- | --- | --- |
| -2.0 | 3.28 | 3.26 | 3.16 | -1.037 | 1.85 | P1 | 0.529 | 1.00 | 0.35 |
| 0.0 | 0.00 | 0.00 | 0.00 | 0.000 | 0.00 | P1 | 0.522 | 1.00 | 0.36 |
| 2.0 | 3.04 | 3.06 | 3.16 | 0.941 | -1.64 | P1 | 0.519 | 1.00 | 0.36 |

The elastic tensor gives this plane a biaxial modulus M of 49.7 GPa, an energy of M e² per volume, and a strain along the normal of -0.87 e. The strain energies depart from that as the response stops being linear.

A strain can split a band edge or change which band it is, so the gap's slope is given for each side, from the unstrained point and the nearest other. For each 1% by which the misfit rises it is -4 meV when squeezed and -2 meV when stretched.

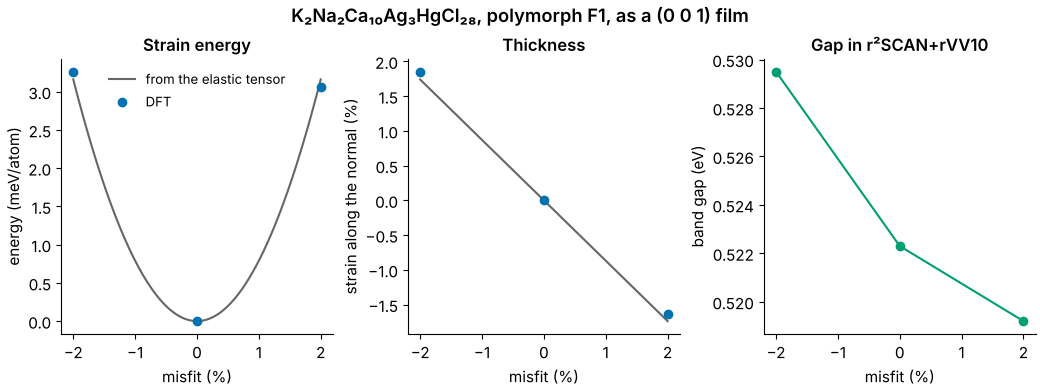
The strain energy of polymorph F1 when its (0 0 1) plane is stretched or squeezed equally in all directions (left), and its strain along the normal (middle) and its gap in DFT (right). The grey lines are what the elastic tensor predicts.

### How far to trust it

The error bars are those of the fits, and leave out the functional's error and the effect of temperature. These runs follow this polymorph alone, in its own cell and symmetry, so they would miss most transitions. These gaps are those of r²SCAN+rVV10, which are usually too small, so their changes mean more than their sizes.

## Ideal strength of K2Na2Ca10Ag3HgCl28, polymorph F1

The ideal strength is the highest stress that a perfect crystal bears before it gives way. A real one fails at its flaws far sooner, but the ideal strength sets the limit, and shows which bonds go first and whether shear or tension is the easier way to fail.

The values are for this polymorph's structure F1-1.

The settings and the unstrained structure are those of the elastic constants: VASP with plane waves up to 600 eV and r²SCAN+rVV10, in a cell of 46 atoms with a 3×2×2 k-mesh. There is no spin–orbit coupling. The spins are parallel, since no other order had been established for this structure in a cell of this size. A load is applied in steps, each to the last one's relaxed cell. One strain is imposed, and the other five and the atoms relax until those stresses match the unstrained cell's, to forces under 10 meV/Å, or 20 after eight points. A relaxation starts from a guess in the open learned potential PET-OMat, where that stays near the start. That guess could break a bond too soon, so where the stress falls by over 3% straight after its highest, the step is done again without it. A load ends once its stress has fallen by about 2% from its highest, or after twelve steps, or at a step that doesn't settle. So only the first peak is found, which may be a slip or a change of structure rather than a fracture. The first pull is across the most widely spaced planes. The shear slides the most widely spaced planes along their shortest repeat, in one sense only. The cell keeps whatever symmetry the load leaves it, so a weaker way of failing that breaks that symmetry, or needs a larger cell, would be missed. The numbers of k-points and of points in the Fourier grids stay as they were, so along a stretch the k-mesh gets finer and the grids coarser.

For each point the listings have VASP's last cycle, its energy in eV and its stress, and then the largest force. The stress is in kbar, in the order xx, yy, zz, xy, yz, zx, and is positive in compression. In the tables it is multiplied by −0.1 and resolved on the load. It is the true stress, and the strain is the engineering one. Normal stresses first have the finite basis's offset taken off, which is 0.082 GPa, with tension positive, times the unstrained volume over the cell's own. The unstrained cell keeps a stress of -0.003 -0.002 0.001 0.001 -0.002 0.002 GPa, with tension positive and in the order xx, yy, zz, yz, xz, xy. Indices are the conventional cell's, and Cartesian directions refer to the frame that has x along a and y in the plane of a and b. The unstrained cell's last point was:

```
DAV:  14    -0.510535688943E+03    0.13657E-07   -0.12936E-08  5120   0.642E-04
   1 F= -.51053569E+03 E0= -.51053569E+03  d E =-.143459E-28  mag=     1.0000
  in kB      -0.78903    -0.79582    -0.82414    -0.01733    -0.00990     0.02104
```

Gaps are followed on the k-mesh alone, whose points are in the calculated cell's reciprocal vectors, so the true one may be smaller.

The levels, in eV, are:

```
on the mesh  k = 0.3333 0.0000 0.5000  spin 1  highest filled 2.7455  lowest empty 6.3944
on the mesh  k = 0.0000 0.0000 0.0000  spin 2  highest filled 1.8862  lowest empty 3.2925
```

The gap is 3.2925 − 2.7455 = 0.5470 eV.

### The pull across (0 0 1)

In Cartesian axes the pull is along (0.00, 0.00, 1.00). Each step adds a strain of 4% to the last cell.

Step 1:

```
point 1
DAV:  25    -0.510337103240E+03   -0.59362E-06   -0.26868E-06  6272   0.934E-03
   1 F= -.51033710E+03 E0= -.51033710E+03  d E =-.592367E-11  mag=     1.0000
  in kB      -0.67897    -0.47658   -13.00955    -0.10971     0.00495     0.09741
  largest force 81.2 meV/Å
point 2
DAV:  14    -0.510338888525E+03    0.10243E-05   -0.22674E-05 10656   0.164E-02
   1 F= -.51033889E+03 E0= -.51033889E+03  d E =-.795657E-23  mag=     1.0000
  in kB      -0.37076    -0.39344   -13.57353    -0.04129     0.04297     0.04827
  largest force 73.0 meV/Å
point 3
DAV:  13    -0.510344040434E+03   -0.35800E-06   -0.45551E-06  6880   0.995E-03
   1 F= -.51034404E+03 E0= -.51034404E+03  d E =-.333467E-40  mag=     1.0000
  in kB      -0.80343    -0.82020   -13.53350    -0.01937    -0.01940     0.00258
  largest force 5.8 meV/Å
```

The last point's cell, positions and forces are:

```
  volume of cell :     1187.71
      direct lattice vectors                 reciprocal lattice vectors
     8.624672363 -0.063846632  0.025458926     0.116051248  0.020567977  0.016073005
    -2.046815388 11.543009564  0.007411332     0.000564166  0.086715642  0.026346500
    -1.011791398 -3.620695419 11.938653688    -0.000247827 -0.000097693  0.083710908

 POSITION                                       TOTAL-FORCE (eV/Angst)
 -----------------------------------------------------------------------------------
      5.39506     -1.21130      4.72030         0.000096      0.001688     -0.000259
      2.72632     -3.62074     11.92321        -0.001381      0.001404      0.000592
      2.50221      4.04803      8.89547         0.000221     -0.000139     -0.001373
      4.06836      5.57295      0.23100         0.002318      0.000251     -0.002682
      2.49002     -1.24158     10.03881         0.000475      0.000501     -0.002180
      0.74260      5.31720      2.25777         0.000534     -0.000693      0.001532
      6.70042      2.82449      0.12954        -0.000154      0.000486      0.000887
     -0.19039      7.33455      5.23887        -0.000744      0.000333      0.001474
      2.70705     -1.02733      3.69676         0.001193      0.000825     -0.000115
     -0.37265      7.13772      8.84329        -0.000894      0.000211     -0.000359
      6.01043      9.85292      5.32215         0.000545     -0.000168      0.002846
      4.99392      6.44004      7.03447         0.000968     -0.000071     -0.001291
     -1.04723      3.73591      6.94002         0.000063     -0.000289     -0.002063
      3.45919      2.19375      2.03172        -0.000958     -0.001030      0.002299
     -0.21268      1.85799     10.22603        -0.001331     -0.000491     -0.000436
      3.36171      7.74777      3.46762        -0.000836      0.001173      0.002253
     -0.79476     -1.67045      8.86293         0.001988      0.000588     -0.000760
     -1.11020     11.44697      0.18645         0.000155      0.001514     -0.001662
      5.77522      4.53378      9.97443         0.001229     -0.000057     -0.002665
      6.03240     -0.45045      2.11785        -0.001100      0.000305      0.002270
      1.40066      8.75957      0.11952         0.002510      0.000269      0.000197
      5.12699      1.53018      5.24975        -0.000526     -0.000559     -0.000570
      5.95640      4.74201      3.60186        -0.001839     -0.000177      0.001548
      4.95696      1.31925      8.83931        -0.000605     -0.000262     -0.001484
      2.73162      4.11424      5.33321         0.000157     -0.002179      0.002657
      1.68609      0.68699      7.01029         0.002653     -0.001059     -0.003175
      4.25000     -2.09731      6.98661        -0.000776      0.001327     -0.000239
      6.76151      8.08401      2.10579        -0.001042      0.002359      0.004562
      3.05740      7.59747     10.30111         0.000984      0.000401     -0.001768
      0.04994      1.96656      3.43890        -0.000580     -0.003039      0.000964
      1.11929      2.98199      0.19172         0.000481     -0.002144      0.000416
      4.43738      8.64758      0.18501        -0.000319      0.000839      0.000898
      5.79108      7.26902      4.57650        -0.000229      0.000956      0.002329
      2.35510      1.43872      9.58213        -0.004037     -0.003353     -0.002435
      1.54769     -2.07450      7.19586        -0.000346     -0.000029     -0.002152
     -0.15545      4.45599      9.40801         0.000455      0.001132     -0.001481
      6.08588      2.16408      2.71744         0.000323     -0.001449      0.000452
      2.47465      1.53864      4.54625        -0.000213     -0.000283      0.001125
      5.64787      7.22025      9.63900         0.000337      0.001872     -0.000505
      4.85650      3.68000      7.25227        -0.001158      0.000748     -0.001743
      5.16784     -1.36614      9.38523        -0.000026     -0.001000     -0.002321
      0.78023      7.99021      2.67584         0.001085      0.001366      0.001430
      0.08477      4.60785      4.78360         0.002618      0.000802      0.004180
      3.35175      4.95952      2.76041         0.001518     -0.000391     -0.000786
      0.05489     -0.70211      2.65343        -0.001151      0.000893     -0.000405
      6.94609      5.68953      0.19277        -0.002660     -0.003379     -0.000002
 -----------------------------------------------------------------------------------
    total drift:                               -0.008320     -0.004356     -0.001241
```

The levels, in eV, are:

```
on the mesh  k = 0.3333 0.0000 0.5000  spin 1  highest filled 2.5111  lowest empty 6.1979
on the mesh  k = 0.0000 0.0000 0.0000  spin 2  highest filled 1.6916  lowest empty 3.0868
```

The gap is 3.0868 − 2.5111 = 0.5757 eV.

Step 2:

```
point 1
DAV:  23    -0.509821713205E+03   -0.18241E-05   -0.29349E-06  6456   0.739E-03
   1 F= -.50982171E+03 E0= -.50982171E+03  d E =-.700784E-17  mag=     1.0004
  in kB      -0.60432    -0.51725   -22.28192     0.09929     0.09824    -0.00988
  largest force 71.0 meV/Å
point 2
DAV:  15    -0.509823303052E+03    0.64458E-06   -0.20135E-06  5952   0.878E-03
   1 F= -.50982330E+03 E0= -.50982330E+03  d E =-.129824E-35  mag=     1.0000
  in kB      -0.47988    -0.45980   -22.85535    -0.05390     0.06786     0.03287
  largest force 72.7 meV/Å
point 3
DAV:  13    -0.509827938482E+03    0.77560E-06   -0.70843E-06  7208   0.114E-02
   1 F= -.50982794E+03 E0= -.50982794E+03  d E =-.309893E-37  mag=     1.0000
  in kB      -0.86022    -0.80978   -22.74103    -0.01499    -0.03854    -0.00012
  largest force 9.3 meV/Å
```

The last point's cell, positions and forces are:

```
  volume of cell :     1202.07
      direct lattice vectors                 reciprocal lattice vectors
     8.501301244 -0.152143990  0.057309396     0.117922392  0.022040410  0.014998193
    -2.136617534 11.419921522  0.017021632     0.001401276  0.087790888  0.025199837
    -0.915125854 -3.546845987 12.407346412    -0.000546605 -0.000222245  0.080493563

 POSITION                                       TOTAL-FORCE (eV/Angst)
 -----------------------------------------------------------------------------------
      5.33600     -1.24333      4.97870        -0.000107     -0.000487      0.000837
      2.79695     -3.56516     12.41695        -0.003734      0.002272     -0.002347
      2.45413      3.97892      9.20837         0.001680     -0.000541     -0.002537
      3.91705      5.45731      0.18862         0.008081     -0.001092     -0.004411
      2.51212     -1.24996     10.51979         0.000550      0.000315     -0.001553
      0.67396      5.22212      2.39643         0.001286     -0.004300      0.003059
      6.56574      2.69017      0.17123         0.001847      0.005314      0.000924
     -0.22996      7.24763      5.39497         0.000355      0.001874      0.001642
      2.67846     -1.03137      3.85748        -0.000143     -0.000200      0.003490
     -0.38010      7.06836      9.14960        -0.000758      0.000183     -0.003686
      5.84323      9.67958      5.58654         0.001252     -0.000051      0.002261
      4.94400      6.33105      7.35943        -0.001218      0.000422     -0.003788
     -1.01974      3.72778      7.27324        -0.002781     -0.001182     -0.000942
      3.34785      2.13808      2.21238        -0.000164     -0.001011      0.002542
     -0.22634      1.82390     10.64849        -0.002211     -0.001654     -0.002181
      3.21374      7.60628      3.67635         0.001362      0.001406      0.003830
     -0.71336     -1.61737      9.15725         0.000161     -0.000008     -0.002011
     -1.23053     11.30705      0.12376        -0.002478      0.002402     -0.001682
      5.66209      4.41859     10.39546        -0.000580      0.000557     -0.003448
      5.94483     -0.52845      2.24684        -0.001717     -0.000481      0.003343
      1.28208      8.60625      0.13270         0.000328     -0.000159      0.000925
      5.07796      1.49275      5.43185        -0.000302     -0.000238      0.000107
      5.82618      4.64675      3.73060        -0.000633     -0.001210      0.000818
      4.91646      1.26506      9.17159         0.000039     -0.000872     -0.000470
      2.68555      4.06768      5.56964         0.001366     -0.001272      0.001169
      1.73279      0.66522      7.32089         0.000924     -0.000414     -0.003655
      4.24857     -2.07630      7.34024        -0.000265      0.000970     -0.000589
      6.54374      7.93521      2.30262        -0.002112      0.004332      0.005827
      2.96506      7.46327     10.74149         0.002576      0.001815     -0.000712
      0.01886      1.92420      3.63223         0.000102     -0.000798      0.002249
      1.12449      2.97753      0.24912         0.001131     -0.002041      0.000436
      4.34388      8.53134      0.23873        -0.001550      0.000325      0.000544
      5.61682      7.11741      4.82504        -0.000029      0.001376      0.002835
      2.32964      1.38865      9.95372         0.000163     -0.000805     -0.003534
      1.54333     -2.10094      7.40620        -0.000926      0.000200     -0.000846
     -0.16761      4.41397      9.80143         0.001355      0.002637     -0.001399
      5.97892      2.08675      2.82641         0.000046     -0.002228      0.000784
      2.41764      1.50079      4.79589         0.000429      0.000534      0.002714
      5.54306      7.08564     10.02529        -0.000697      0.000674     -0.000940
      4.76380      3.57340      7.54100        -0.000981     -0.000742     -0.001122
      5.14664     -1.38714      9.78875        -0.001905     -0.002208     -0.005172
      0.68993      7.89986      2.74971         0.001806      0.002666      0.000031
      0.06862      4.55238      5.04109         0.001388     -0.001053      0.003123
      3.27441      4.88484      2.82755         0.002744     -0.000460      0.001662
      0.10948     -0.64455      2.65383         0.000142      0.001312      0.001355
      6.77167      5.54451      0.26645        -0.005824     -0.006078      0.000517
 -----------------------------------------------------------------------------------
    total drift:                                0.002969      0.008601     -0.003086
```

The levels, in eV, are:

```
on the mesh  k = 0.3333 0.0000 0.5000  spin 1  highest filled 2.2990  lowest empty 5.9879
on the mesh  k = 0.0000 0.0000 0.0000  spin 2  highest filled 1.5624  lowest empty 2.9054
```

The gap is 2.9054 − 2.2990 = 0.6064 eV.

Step 3:

```
point 1
DAV:  23    -0.509085530647E+03   -0.11030E-05   -0.42821E-06  6576   0.941E-03
   1 F= -.50908553E+03 E0= -.50908553E+03  d E =-.445598E-32  mag=     1.0004
  in kB      -0.53248    -0.48325   -27.41854     0.16822    -0.01184     0.08808
  largest force 78.9 meV/Å
point 2
DAV:  14    -0.509089681241E+03   -0.33958E-06   -0.18993E-05  9848   0.135E-02
   1 F= -.50908968E+03 E0= -.50908968E+03  d E =-.286507E-41  mag=     1.0000
  in kB      -0.48828    -0.52661   -27.85137    -0.07273     0.06000     0.01872
  largest force 55.9 meV/Å
point 3
DAV:  15    -0.509092447395E+03   -0.90282E-06   -0.69390E-06  7224   0.842E-03
   1 F= -.50909245E+03 E0= -.50909245E+03  d E =-.171450E-27  mag=     1.0000
  in kB      -0.87917    -0.89388   -28.08212    -0.03486    -0.00663    -0.03281
  largest force 16.3 meV/Å
point 4
DAV:  12    -0.509092896052E+03    0.75185E-06   -0.45788E-06  6872   0.100E-02
   1 F= -.50909290E+03 E0= -.50909290E+03  d E =-.365541E-34  mag=     1.0000
  in kB      -0.79161    -0.79722   -27.91326    -0.00669    -0.02346     0.01543
  largest force 25.6 meV/Å
point 5
DAV:  10    -0.509092991076E+03   -0.16126E-05   -0.72141E-06  7648   0.207E-02
   1 F= -.50909299E+03 E0= -.50909299E+03  d E =-.492143E-38  mag=     1.0000
  in kB      -0.73080    -0.72083   -27.92675    -0.01586    -0.00834     0.03527
  largest force 9.2 meV/Å
```

The last point's cell, positions and forces are:

```
  volume of cell :     1212.45
      direct lattice vectors                 reciprocal lattice vectors
     8.372008694 -0.267301904  0.097898926     0.120051214  0.024041266  0.013855829
    -2.261109675 11.281596811  0.016245630     0.002562978  0.089118840  0.024151041
    -0.793174687 -3.472263206 12.897040651    -0.000914514 -0.000294750  0.077401569

 POSITION                                       TOTAL-FORCE (eV/Angst)
 -----------------------------------------------------------------------------------
      5.26453     -1.30357      5.24514         0.000305      0.002484      0.002809
      3.70452     -0.02693      0.07401         0.000155      0.000663     -0.000683
      2.41716      3.87830      9.52360        -0.000402      0.000374     -0.001061
      3.75556      5.34055      0.12133         0.000265      0.000785      0.000133
      2.57936     -1.26850     11.06919        -0.000416     -0.000628     -0.000631
      0.59775      5.11409      2.51517        -0.000035      0.000021      0.000633
      6.43242      2.53834      0.24807        -0.000788     -0.000955     -0.000694
     -0.32522      7.10773      5.54669        -0.001008     -0.000673     -0.000706
      2.64502     -1.05394      4.05776        -0.000496     -0.001070     -0.000055
     -0.38635      6.98816      9.47444        -0.000520     -0.001140     -0.000933
      5.61727      9.45113      5.88647        -0.000157     -0.000574     -0.000234
      4.89314      6.18280      7.70396        -0.000078     -0.001494     -0.000374
     -0.99807      3.69473      7.62500        -0.000715     -0.002317      0.002092
      3.22229      2.05648      2.39330         0.000047      0.000027     -0.000809
     -0.22608      1.77903     11.08120         0.000745      0.000773     -0.000519
      3.01195      7.45008      3.91452         0.000597     -0.000881      0.000261
     -0.59510     -1.56764      9.46601         0.000475     -0.000220     -0.000261
     -1.38212     11.16261      0.07023         0.000216     -0.000997     -0.000555
      5.56326      4.27225     10.88398         0.000083     -0.000223      0.001095
      5.84954     -0.61613      2.36476        -0.000832     -0.000388     -0.001373
      1.14444      8.44951      0.16414        -0.000286      0.000237     -0.001403
      5.01908      1.43351      5.62427         0.000580      0.001314     -0.000051
      5.64868      4.53747      3.81969         0.002796      0.000008      0.000222
      4.88291      1.18171      9.51399        -0.000564      0.000365      0.000327
      2.64042      4.00029      5.83496         0.000511     -0.000159     -0.001799
      1.78578      0.61240      7.62550        -0.000362      0.000847      0.000600
      4.24504     -2.09832      7.68996        -0.000399     -0.000748     -0.000649
      6.28626      7.78367      2.52264         0.001021      0.000817     -0.000627
      2.87057      7.29972     11.18903        -0.000240     -0.000561     -0.000595
     -0.03382      1.88315      3.87625         0.000442      0.001043     -0.001630
      1.13303      2.97836      0.29795        -0.000322      0.000266     -0.000783
      4.23761      8.40470      0.30089         0.000514     -0.000342     -0.000493
      5.38203      6.91689      5.08140         0.001727      0.000027     -0.001471
      2.30496      1.30396     10.31726        -0.001256      0.001051      0.000888
     -0.72300      9.11216      7.61240         0.000579      0.000532      0.000733
     -0.16850      4.35992     10.20384        -0.001487     -0.000943      0.001988
      5.86315      1.98822      2.94779         0.000075      0.001130     -0.000081
      2.35427      1.44662      5.05049        -0.000731      0.000097     -0.002372
      5.43846      6.90990     10.44411        -0.000621     -0.000737     -0.000911
      4.66047      3.42136      7.81854        -0.002238     -0.000665     -0.001257
      5.14070     -1.44524     10.16632         0.000488      0.000049      0.001707
      0.56464      7.79531      2.81959        -0.001394     -0.000326     -0.002425
      0.04959      4.45473      5.31436        -0.000118      0.001635      0.009083
      3.18484      4.81999      2.83374         0.000512     -0.000842      0.001959
      0.17951     -0.54410      2.63650        -0.000555     -0.001803     -0.000919
      6.57336      5.35865      0.34490         0.003886      0.004139      0.001827
 -----------------------------------------------------------------------------------
    total drift:                               -0.004594      0.006044     -0.004242
```

The levels, in eV, are:

```
on the mesh  k = 0.3333 0.0000 0.5000  spin 1  highest filled 2.1558  lowest empty 5.7741
on the mesh  k = 0.0000 0.0000 0.0000  spin 2  highest filled 1.4696  lowest empty 2.8037
```

The gap is 2.8037 − 2.1558 = 0.6479 eV.

Step 4:

```
point 1
DAV:  26    -0.508045427368E+03    0.56528E-06   -0.21471E-06  6272   0.814E-03
   1 F= -.50804543E+03 E0= -.50804543E+03  d E =-.211687E-37  mag=     1.0000
  in kB      -8.68672    -8.48419   -41.77841    -1.48187     0.02244    -0.10996
  largest force 190.5 meV/Å
point 2
DAV:  15    -0.508204072732E+03    0.14647E-05   -0.30767E-06  6336   0.115E-02
   1 F= -.50820407E+03 E0= -.50820407E+03  d E =-.640530E-57  mag=     1.0000
  in kB      -2.65416    -2.68256   -34.65006    -1.36968     0.09073     0.29451
  largest force 69.3 meV/Å
point 3
DAV:  14    -0.508254811417E+03    0.10729E-05   -0.14819E-05  9920   0.149E-02
   1 F= -.50825481E+03 E0= -.50825481E+03  d E =-.124147E-39  mag=     1.0000
  in kB      -0.82773    -0.91937   -30.03699    -0.43591    -0.11430    -0.01807
  largest force 62.4 meV/Å
point 4
DAV:  16    -0.508272279753E+03    0.10556E-05   -0.20674E-06  6448   0.815E-03
   1 F= -.50827228E+03 E0= -.50827228E+03  d E =-.133731E-42  mag=     1.0000
  in kB       0.03317     0.03986   -26.29081     0.18751     0.21808     0.16430
  largest force 98.2 meV/Å
point 5
DAV:  15    -0.508289025639E+03    0.41972E-06   -0.10533E-05  8808   0.137E-02
   1 F= -.50828903E+03 E0= -.50828903E+03  d E =-.704713E-52  mag=     1.0000
  in kB      -0.31308    -0.59462   -25.32330     0.35366    -0.01363     0.16176
  largest force 59.5 meV/Å
point 6
DAV:  13    -0.508303591517E+03    0.14851E-05   -0.58081E-06  7152   0.105E-02
   1 F= -.50830359E+03 E0= -.50830359E+03  d E =-.102235E-55  mag=     1.0000
  in kB      -1.39693    -1.38346   -25.12655     0.27046     0.09002    -0.07676
  largest force 117.7 meV/Å
point 7
DAV:  13    -0.508313368286E+03    0.14133E-06   -0.13353E-05  9152   0.175E-02
   1 F= -.50831337E+03 E0= -.50831337E+03  d E =-.298404E-30  mag=     1.0000
  in kB      -1.73010    -1.62780   -25.33640    -0.28522     0.11303    -0.12516
  largest force 119.9 meV/Å
point 8
DAV:  16    -0.508309969051E+03    0.62204E-06   -0.22376E-06  6216   0.720E-03
   1 F= -.50830997E+03 E0= -.50830997E+03  d E =-.133555E-24  mag=     1.0000
  in kB      -1.53285    -1.50391   -23.53179    -0.58983     0.31012     0.35384
  largest force 192.8 meV/Å
point 9
DAV:  13    -0.508327869779E+03    0.74575E-06   -0.19377E-05 10000   0.226E-02
   1 F= -.50832787E+03 E0= -.50832787E+03  d E =-.207324E-30  mag=     1.0000
  in kB      -0.82599    -0.69963   -24.08390    -0.14026    -0.04761    -0.08349
  largest force 37.4 meV/Å
point 10
DAV:  15    -0.508332393589E+03    0.21887E-05   -0.14642E-06  5552   0.813E-03
   1 F= -.50833239E+03 E0= -.50833239E+03  d E =-.145643E-22  mag=     1.0000
  in kB      -0.45035    -0.63518   -23.84797    -0.16940    -0.06686    -0.06765
  largest force 91.0 meV/Å
point 11
DAV:  24    -0.508332390708E+03   -0.16080E-05   -0.22559E-06  6328   0.831E-03
   1 F= -.50833239E+03 E0= -.50833239E+03  d E =-.896361E-40  mag=     1.0000
  in kB      -0.40136    -0.57961   -23.79731    -0.17113    -0.06438    -0.06507
  largest force 92.9 meV/Å
point 12
DAV:  12    -0.508339755169E+03    0.10481E-05   -0.21796E-05 11032   0.185E-02
   1 F= -.50833976E+03 E0= -.50833976E+03  d E =-.645457E-30  mag=     1.0000
  in kB      -0.79997    -0.82022   -23.05338    -0.08193     0.01033     0.06278
  largest force 17.0 meV/Å
point 13
DAV:  13    -0.508340774057E+03   -0.17410E-06   -0.38176E-06  6224   0.116E-02
   1 F= -.50834077E+03 E0= -.50834077E+03  d E =-.567915E-22  mag=     1.0000
  in kB      -0.84766    -0.83990   -22.85719    -0.07211    -0.02989     0.07071
  largest force 20.9 meV/Å
point 14
DAV:  14    -0.508342274076E+03    0.15459E-05   -0.11779E-06  5888   0.879E-03
   1 F= -.50834227E+03 E0= -.50834227E+03  d E =-.537054E-18  mag=     1.0000
  in kB      -0.76639    -0.78965   -22.35547    -0.00024    -0.04025     0.03522
  largest force 22.8 meV/Å
point 15
DAV:  13    -0.508343128263E+03    0.45160E-06   -0.30611E-06  6080   0.941E-03
   1 F= -.50834313E+03 E0= -.50834313E+03  d E =-.256575E-20  mag=     1.0000
  in kB      -0.71224    -0.73860   -22.30502    -0.02346     0.00482     0.00300
  largest force 20.6 meV/Å
point 16
DAV:  12    -0.508344309179E+03   -0.64922E-06   -0.16557E-05 10264   0.181E-02
   1 F= -.50834431E+03 E0= -.50834431E+03  d E =-.219927E-19  mag=     1.0000
  in kB      -0.78440    -0.77521   -22.12897    -0.00833     0.07061    -0.03038
  largest force 26.7 meV/Å
point 17
DAV:  13    -0.508348126572E+03   -0.18656E-07   -0.42993E-06  7080   0.146E-02
   1 F= -.50834813E+03 E0= -.50834813E+03  d E =-.248962E-16  mag=     1.0000
  in kB      -0.51987    -0.62326   -21.85423    -0.03491     0.09327     0.00896
  largest force 45.1 meV/Å
point 18
DAV:  12    -0.508355861708E+03    0.60321E-06   -0.69458E-06  7784   0.211E-02
   1 F= -.50835586E+03 E0= -.50835586E+03  d E =-.227562E-36  mag=     1.0000
  in kB      -0.49915    -0.53768   -21.78702    -0.04728     0.13930     0.08069
  largest force 100.4 meV/Å
point 19
DAV:  12    -0.508366030945E+03    0.30597E-06   -0.14030E-05  9864   0.141E-02
   1 F= -.50836603E+03 E0= -.50836603E+03  d E =-.230834E-32  mag=     1.0000
  in kB      -0.45516    -0.57360   -21.69864    -0.02219     0.16509     0.12767
  largest force 77.0 meV/Å
```

The last point's cell, positions and forces are:

```
  volume of cell :     1203.17
      direct lattice vectors                 reciprocal lattice vectors
     8.244625328 -0.488134328  0.189823066     0.122684913  0.028283648  0.012195969
    -2.532531440 11.013343737 -0.065114920     0.004906435  0.092067015  0.023650202
    -0.546159573 -3.419039389 13.423159804    -0.001711143  0.000046639  0.074440364

 POSITION                                       TOTAL-FORCE (eV/Angst)
 -----------------------------------------------------------------------------------
      5.25295     -1.33167      5.38987         0.004225     -0.016434     -0.001945
      3.94058      0.06349      0.33469        -0.000847      0.005279     -0.002129
      2.41849      3.55873      9.83919         0.003478      0.005296      0.008131
      2.92580      1.67741     13.30803        -0.001672     -0.002900     -0.004203
      2.76667     -1.48573     11.60513        -0.000607     -0.007546      0.003525
      0.31294      4.96447      2.27784         0.013901      0.000823     -0.004940
      6.22488      2.15455      0.49322         0.002470     -0.017379     -0.008741
     -0.72552      6.67807      5.52271         0.019290     -0.039292      0.026247
      2.62959     -1.14306      4.50954         0.002449      0.005051      0.005201
     -0.30830      6.72622      9.70965         0.003248     -0.006856     -0.007778
      5.15469      8.88107      6.15003        -0.004389      0.009668     -0.004000
      4.96674      5.88877      8.15650        -0.000545      0.002135      0.003282
     -0.83725      3.36381      8.23446         0.014396      0.024529     -0.018670
      3.10542      1.82273      2.58733         0.002475      0.001255     -0.002299
     -0.20088      1.61414     11.54460         0.001408     -0.001862      0.001424
      2.56005      7.12574      4.07130         0.001104      0.002935     -0.000081
     -0.38808     -1.50884      9.76824        -0.002063     -0.003275      0.000362
     -1.63185     10.81092      0.04574        -0.001603     -0.001225      0.010681
      5.51191      3.92203     11.31757         0.001913      0.016360     -0.001264
      5.74144     -0.72698      2.59354         0.001302      0.000593      0.005192
      0.93584      8.24747      0.18342         0.005006      0.005708      0.003972
      5.03512      1.42193      5.90950         0.000454     -0.004261     -0.002729
      5.20959      4.44131      3.51157        -0.010740      0.007812     -0.007390
      4.85446      0.80119      9.86750        -0.004028     -0.003156      0.004095
      2.83676      4.00635      6.16771        -0.009288      0.007380      0.015476
      1.87588      0.43940      7.85471         0.000977     -0.001146     -0.006605
      1.69853      8.64974      7.67185        -0.005272     -0.005953     -0.002896
      5.85385      7.60956      2.79644        -0.006814      0.005106     -0.000159
      2.84413      6.84778     11.57450         0.003036     -0.002155      0.000614
     -0.01660      1.91351      4.22752        -0.022222     -0.033622     -0.044008
      1.07026      2.82287      0.26020         0.000549      0.002630     -0.000713
      4.07336      8.10587      0.38025         0.003091     -0.001628      0.001413
      4.76369      6.34276      5.36402         0.005266     -0.008008      0.004416
      2.23799      0.96771     10.60343        -0.004249      0.003890     -0.006034
     -1.04323      8.64057      7.59212        -0.001593     -0.002380     -0.009157
     -0.03716      4.22306     10.81509        -0.013955     -0.014179     -0.006885
      5.83156      1.88049      3.19029        -0.021651     -0.007485     -0.001965
      2.38026      1.41172      5.30288         0.018824      0.004965      0.010802
      5.49201      6.58300     11.01124        -0.003563     -0.008696     -0.008499
      4.72538      3.12141      8.35799         0.009520      0.009356     -0.003405
      5.09055     -1.88176     10.20261         0.004854      0.004016      0.005864
      0.21193      7.60080      2.83557         0.004321     -0.006975      0.005978
      0.36996      4.55506      6.37610        -0.011565      0.064562      0.040430
      2.83382      4.69787      2.54837         0.003558      0.002992     -0.000370
      0.25518     -0.31464      2.84347        -0.002402     -0.023149     -0.027879
      6.25011      4.90776      0.29342        -0.002048      0.027218      0.027638
 -----------------------------------------------------------------------------------
    total drift:                               -0.002966     -0.005075     -0.001288
```

The levels, in eV, are:

```
on the mesh  k = 0.3333 0.0000 0.5000  spin 1  highest filled 2.4169  lowest empty 5.8517
on the mesh  k = 0.0000 0.0000 0.0000  spin 2  highest filled 1.5504  lowest empty 3.0842
```

The gap is 3.0842 − 2.4169 = 0.6673 eV.

The table follows the longest of each kind of bond that the unstrained crystal has, which are the contacts within 1.2 times an atom's nearest distance and under 1 Å longer than the sum of the covalent radii, or else under 1.1 times that sum, counting only a cation's distances to anions. Together, the steps are:

| strain (%) | stress (GPa) | energy (meV/atom) | volume (Å³/atom) | space group | gap on the mesh (eV) | cell's moment (μB) | largest atom's moment (μB) | longest Ag–Cl (Å) | longest Ca–Cl (Å) | longest Hg–Cl (Å) | longest K–Cl (Å) | longest Na–Cl (Å) |
| --- | --- | --- | --- | --- | --- | --- | --- | --- | --- | --- | --- | --- |
| 0.00 | 0.001 | 0.00 | 25.474 | P1 | 0.547 | 1.00 | 0.36 | 2.991 | 2.987 | 3.236 | 3.451 | 3.176 |
| 4.00 | 1.273 | 4.17 | 25.820 | P1 | 0.576 | 1.00 | 0.35 | 3.013 | 3.109 | 3.279 | 3.570 | 3.355 |
| 8.16 | 2.195 | 15.39 | 26.132 | P1 | 0.606 | 1.00 | 0.34 | 3.076 | 3.370 | 3.330 | 3.768 | 3.534 |
| 12.49 | 2.714 | 31.36 | 26.358 | P1 | 0.648 | 1.00 | 0.33 | 3.365 | 3.736 | 3.361 | 3.992 | 3.748 |
| 17.00 | 2.090 | 47.17 | 26.156 | P1 | 0.667 | 1.00 | 0.30 | 4.589 | 4.243 | 3.704 | 4.268 | 4.255 |

At step 4 the atoms were still moving when the relaxation stopped, with a force of 77 meV/Å, so that row is no relaxed state. In the relaxed steps the other five stresses stay within 0.009 GPa of the unstrained cell's. The first step's rise in stress over its strain is 31.8 GPa, where the elastic tensor, calculated separately, gives 35.9 for a very small one. The work of a step is the mean of stress times volume at its two ends, times its logarithmic strain, summed over the components. Up to step 3 that comes to 30.8 meV per atom, against a rise in energy of 31.4.

The stress was at its highest in the last relaxed step, and the next step did not settle, so that stress, 2.71 GPa at a strain of 12.5%, is only a lower bound on this path's strength.

### The shear on (0 0 −1) along [1 0 0]

In Cartesian axes the plane's normal is (0.00, 0.00, -1.00), and the side that it faces slides along (1.00, 0.00, 0.00). Each step adds a strain of 5.3% to the last cell.

Step 1:

```
point 1
DAV:  22    -0.510437510013E+03   -0.22718E-05   -0.14971E-05  9648   0.147E-02
   1 F= -.51043751E+03 E0= -.51043751E+03  d E =-.288058E-28  mag=     1.0002
  in kB      -0.52056    -0.75092    -0.85135    -0.04343     0.05363     4.99787
  largest force 26.3 meV/Å
point 2
DAV:  11    -0.510438617369E+03    0.11944E-05   -0.19135E-06  6112   0.892E-03
   1 F= -.51043862E+03 E0= -.51043862E+03  d E =-.821663E-32  mag=     1.0000
  in kB      -0.80812    -0.78202    -0.80746    -0.01730    -0.00827     4.94701
  largest force 10.0 meV/Å
point 3
DAV:   8    -0.510438712719E+03    0.97050E-06   -0.26343E-06  6136   0.999E-03
   1 F= -.51043871E+03 E0= -.51043871E+03  d E =-.442431E-29  mag=     1.0000
  in kB      -0.83768    -0.85625    -0.80387    -0.00418    -0.03105     4.92902
  largest force 9.0 meV/Å
```

The last point's cell, positions and forces are:

```
  volume of cell :     1174.10
      direct lattice vectors                 reciprocal lattice vectors
     8.766805649  0.016192088  0.002029546     0.114025962  0.019128182  0.023074662
    -1.972451564 11.671054854  0.072140857    -0.000164146  0.085487370  0.027008889
    -1.709443266 -3.620338213 11.448549006    -0.000019180 -0.000542073  0.087173032

 POSITION                                       TOTAL-FORCE (eV/Angst)
 -----------------------------------------------------------------------------------
      5.25783     -1.20007      4.51857         0.002048      0.001441     -0.000917
      2.08177     -3.58382     11.40726         0.002144     -0.008397     -0.002552
      2.04610      4.18812      8.56442         0.000234     -0.000095     -0.000466
      4.21999      5.72628      0.28881         0.000969      0.001292      0.002088
      1.99415     -1.15300      9.61718        -0.000494      0.001138     -0.000805
      0.68527      5.41665      2.16861         0.000851      0.000805     -0.001196
      6.84177      2.94670      0.18640         0.000261      0.002267      0.001273
     -0.36205      7.39603      5.15115        -0.000302      0.001057     -0.000141
      2.56899     -1.02359      3.49320         0.000383     -0.000116      0.000180
     -0.86106      7.30287      8.62305        -0.000046      0.000676     -0.000622
      5.95364      9.99056      5.10687        -0.000257      0.000158     -0.001089
      4.68336      6.58824      6.70036        -0.000228      0.000657     -0.001795
     -1.46790      3.82915      6.64872        -0.000683     -0.001185     -0.001644
      3.46679      2.27269      1.89567        -0.000311      0.000742      0.000512
     -0.72099      1.97030      9.80550        -0.001213     -0.000331      0.001016
      3.34681      7.89319      3.34384        -0.000805      0.000927      0.001266
     -1.37139     -1.63627      8.51421         0.000200      0.001009     -0.000657
      0.97755     -0.04824      0.22326         0.000074     -0.000749      0.001497
      5.40608      4.73143      9.60890         0.000667     -0.000664      0.000024
      6.00036     -0.37076      2.00274        -0.000073      0.000121      0.001207
      1.51336      8.92581      0.21379         0.001541     -0.000384     -0.000716
      4.98217      1.55295      5.12183         0.000068     -0.000158     -0.000311
      5.92065      4.83959      3.46789         0.000513      0.000237     -0.000671
      4.49643      1.45280      8.56191         0.000485     -0.000031     -0.001350
      2.54489      4.13364      5.10125        -0.000208     -0.000861     -0.000285
      1.26961      0.73012      6.65049        -0.000647      0.000681     -0.001547
      3.86876     -2.03753      6.64860        -0.000563     -0.000451     -0.002293
      6.87215      8.25967      1.98902        -0.000440     -0.000197     -0.000385
      2.64711      7.80074      9.89227         0.000122     -0.000019      0.000494
     -0.07568      2.01365      3.29689        -0.000523      0.001098      0.001185
      1.10441      3.02539      0.13618         0.000414     -0.000418      0.000189
      4.53110      8.80192      0.16296        -0.001298      0.001162     -0.000069
      5.79676      7.38523      4.36936         0.000346      0.000168      0.002861
      1.84616      1.55565      9.18310        -0.000276     -0.000944     -0.001941
      1.17211     -2.02930      6.95522         0.000857     -0.000310     -0.000116
     -0.63124      4.58468      9.07788        -0.001282     -0.001051      0.001125
      6.06936      2.23095      2.68326         0.000646      0.000628      0.001106
      2.36872      1.53824      4.30909         0.000340      0.000905     -0.001694
      5.24494      7.43507      9.26253        -0.000549      0.000206     -0.000284
      4.57748      3.82597      7.01503        -0.000671      0.000250     -0.001000
      4.72011     -1.26434      9.01985         0.000850     -0.000004     -0.001575
      0.73048      8.08189      2.67737         0.001829      0.000477      0.003764
     -0.10611      4.64028      4.61313        -0.000584     -0.000983      0.001338
      3.29286      5.07209      2.66755         0.000150      0.001049     -0.000902
     -0.12547     -0.69865      2.53334        -0.000685     -0.000086      0.001431
      7.10382      5.82588      0.18021        -0.003853     -0.001718      0.004467
 -----------------------------------------------------------------------------------
    total drift:                                0.001292     -0.001769     -0.000536
```

The levels, in eV, are:

```
on the mesh  k = 0.3333 0.0000 0.5000  spin 1  highest filled 2.7090  lowest empty 6.3283
on the mesh  k = 0.0000 0.0000 0.0000  spin 2  highest filled 1.8067  lowest empty 3.2493
```

The gap is 3.2493 − 2.7090 = 0.5403 eV.

Step 2:

```
point 1
DAV:  22    -0.510150089797E+03   -0.21087E-05   -0.12889E-05  9512   0.139E-02
   1 F= -.51015009E+03 E0= -.51015009E+03  d E =-.172600E-23  mag=     1.0002
  in kB      -0.52062    -0.76567    -0.83416     0.03124     0.06076     9.66735
  largest force 24.5 meV/Å
point 2
DAV:  11    -0.510151371813E+03    0.15881E-05   -0.33513E-06  6528   0.108E-02
   1 F= -.51015137E+03 E0= -.51015137E+03  d E =-.406231E-30  mag=     1.0000
  in kB      -0.81179    -0.76972    -0.80079    -0.00866    -0.00381     9.64634
  largest force 15.5 meV/Å
point 3
DAV:   9    -0.510151442196E+03    0.18692E-05   -0.28798E-06  6736   0.929E-03
   1 F= -.51015144E+03 E0= -.51015144E+03  d E =-.347436E-27  mag=     1.0000
  in kB      -0.81498    -0.84862    -0.79966     0.00474    -0.02421     9.64430
  largest force 10.1 meV/Å
point 4
DAV:  10    -0.510151486039E+03    0.68962E-07   -0.35367E-06  5696   0.120E-02
   1 F= -.51015149E+03 E0= -.51015149E+03  d E =-.968302E-25  mag=     1.0000
  in kB      -0.81632    -0.76436    -0.83150    -0.01545    -0.01673     9.62071
  largest force 7.8 meV/Å
```

The last point's cell, positions and forces are:

```
  volume of cell :     1176.23
      direct lattice vectors                 reciprocal lattice vectors
     8.785107316  0.040050309  0.002170666     0.113737153  0.018574799  0.029012130
    -1.948756219 11.668305042  0.169224359    -0.000395166  0.085254812  0.026300970
    -2.334675800 -3.532041933 11.414065307    -0.000015771 -0.001267516  0.087215749

 POSITION                                       TOTAL-FORCE (eV/Angst)
 -----------------------------------------------------------------------------------
      5.06586     -1.21189      4.54333        -0.000064     -0.000159     -0.000169
      3.76676      0.04661      0.00839        -0.003293     -0.001134      0.006542
      1.54125      4.30531      8.57050         0.000417     -0.000518      0.000241
      4.21375      5.75351      0.31232         0.000275     -0.000688      0.000771
      1.47930     -1.04855      9.60987         0.001388     -0.001004     -0.000521
      0.58100      5.42328      2.20758        -0.000975      0.000507     -0.000790
      6.83122      2.95989      0.26407         0.000867      0.000085      0.001257
     -0.50923      7.38050      5.24344        -0.000576      0.000600     -0.001131
      2.42504     -1.00367      3.41924        -0.000581     -0.001645      0.001788
     -1.36171      7.40528      8.71116         0.001062     -0.001374     -0.000013
      5.78006      9.99101      5.15543        -0.000652      0.000763      0.000036
      4.32507      6.66824      6.69847         0.000146     -0.000947      0.000114
     -1.84741      3.97011      6.67779        -0.000730     -0.000315     -0.000705
      3.36664      2.30489      1.94377         0.000931      0.001925     -0.000093
     -1.25581      2.05975      9.77901        -0.000698     -0.001019     -0.000105
      3.23866      7.89820      3.40488        -0.000261     -0.001252     -0.001111
     -1.90363     -1.53092      8.46863         0.000519      0.000862      0.001667
      0.95799     -0.02540      0.19611         0.002089     -0.000297      0.000388
      4.92099      4.84560      9.65020         0.000495     -0.001024      0.001311
      5.89484     -0.35138      2.01162         0.000351     -0.000453      0.000075
      1.51389      8.92502      0.32952         0.001704     -0.001068     -0.000432
      4.82092      1.55766      5.17042         0.000045      0.000449     -0.000738
      5.79992      4.86836      3.45611         0.001113     -0.000134     -0.001028
      3.98509      1.56559      8.59144         0.000919     -0.000122      0.000364
      2.32981      4.12679      5.10214        -0.000497      0.000711     -0.001070
      0.88750      0.79825      6.59976         0.001919      0.000041      0.000443
      3.48211     -1.88245      6.63616         0.001163     -0.000926      0.000817
      6.78858      8.29246      2.08765        -0.000521      0.001294     -0.001513
      2.14167      7.90190      9.93282         0.000654     -0.000834      0.003209
     -0.20148      2.02672      3.30804        -0.000727     -0.000021      0.000003
      1.08071      3.05360      0.12948         0.000644     -0.000179      0.000339
      4.53526      8.83198      0.20488        -0.000394     -0.000271     -0.000268
      5.67967      7.37468      4.44997        -0.002621      0.001251      0.002456
      1.30914      1.66471      9.14473         0.003297     -0.002833     -0.002123
      0.80310     -1.95486      6.97980         0.003566     -0.001677     -0.000936
     -1.12252      4.68590      9.14829         0.001061     -0.001416     -0.000791
      5.95722      2.24062      2.74635        -0.000223      0.001361      0.000701
      2.22552      1.51540      4.33847         0.000273      0.004235     -0.005177
      4.73370      7.55069      9.27268         0.003454      0.000740      0.002739
      4.23165      3.90912      7.07952        -0.001773      0.001478     -0.000482
      4.22414     -1.14530      9.05235         0.002823     -0.001350     -0.001126
      0.62011      8.07769      2.77417        -0.002018      0.001563     -0.000897
     -0.30131      4.62938      4.67980        -0.004359     -0.003278     -0.001025
      3.18000      5.10959      2.66707        -0.005231      0.004661      0.001036
     -0.24981     -0.66347      2.45975        -0.002379      0.003695     -0.006495
      7.07343      5.84806      0.26099        -0.002599     -0.000283      0.002445
 -----------------------------------------------------------------------------------
    total drift:                               -0.015001     -0.000999     -0.004027
```

The levels, in eV, are:

```
on the mesh  k = 0.3333 0.0000 0.5000  spin 1  highest filled 2.6909  lowest empty 6.2427
on the mesh  k = 0.0000 0.0000 0.0000  spin 2  highest filled 1.7426  lowest empty 3.2310
```

The gap is 3.2310 − 2.6909 = 0.5401 eV.

Step 3:

```
point 1
DAV:  22    -0.509580835327E+03   -0.16525E-05   -0.11069E-05  8960   0.128E-02
   1 F= -.50958084E+03 E0= -.50958084E+03  d E =-.275799E-28  mag=     1.0003
  in kB       0.84429    -0.89864     0.79725    -0.08990     1.95211    19.53198
  largest force 225.8 meV/Å
point 2
DAV:  15    -0.509685068450E+03    0.16792E-05   -0.16676E-05 10000   0.156E-02
   1 F= -.50968507E+03 E0= -.50968507E+03  d E =-.154103E-30  mag=     1.0000
  in kB      -0.36969    -0.98802    -0.46130     0.10872     0.10752    13.81494
  largest force 53.6 meV/Å
point 3
DAV:  14    -0.509693083181E+03    0.28093E-06   -0.10977E-05  8304   0.160E-02
   1 F= -.50969308E+03 E0= -.50969308E+03  d E =-.345044E-21  mag=     1.0000
  in kB      -0.87460    -0.62397    -1.09336     0.04978     0.11778    13.61990
  largest force 51.0 meV/Å
point 4
DAV:  15    -0.509708993323E+03    0.21401E-05   -0.11913E-05  8808   0.133E-02
   1 F= -.50970899E+03 E0= -.50970899E+03  d E =-.454735E-17  mag=     1.0000
  in kB      -1.32756    -0.55431    -1.43274    -0.09156     0.35383    13.15210
  largest force 76.4 meV/Å
point 5
DAV:  22    -0.509708989524E+03   -0.21854E-05   -0.13514E-05  9640   0.141E-02
   1 F= -.50970899E+03 E0= -.50970899E+03  d E =-.103717E-26  mag=     1.0002
  in kB      -1.39036    -0.64850    -1.51935    -0.09407     0.35013    13.15548
  largest force 75.6 meV/Å
point 6
DAV:  14    -0.509747280099E+03    0.87089E-06   -0.35454E-06  6528   0.107E-02
   1 F= -.50974728E+03 E0= -.50974728E+03  d E =-.133502E-31  mag=     1.0000
  in kB      -1.13538    -0.86636    -0.79789    -0.08770     0.60551    12.33801
  largest force 41.6 meV/Å
point 7
DAV:  14    -0.509802695326E+03    0.12480E-05   -0.38163E-06  6544   0.112E-02
   1 F= -.50980270E+03 E0= -.50980270E+03  d E =-.259574E-33  mag=     1.0000
  in kB      -0.15061    -1.08296    -0.01451    -0.01290     0.87742    11.02655
  largest force 73.2 meV/Å
point 8
DAV:  14    -0.509846958668E+03    0.12904E-05   -0.46660E-06  6624   0.122E-02
   1 F= -.50984696E+03 E0= -.50984696E+03  d E =-.526118E-17  mag=     1.0000
  in kB       1.56669    -1.32420     0.89964     0.19103     0.88309     9.64065
  largest force 179.4 meV/Å
point 9
DAV:  14    -0.509885474881E+03    0.22732E-06   -0.87318E-06  7920   0.134E-02
   1 F= -.50988547E+03 E0= -.50988547E+03  d E =-.156593E-19  mag=     1.0000
  in kB       3.18064    -1.58147     2.03796     0.54035     0.57855     8.25996
  largest force 363.4 meV/Å
point 10
DAV:  15    -0.509945215650E+03    0.16370E-05   -0.25183E-06  5960   0.746E-03
   1 F= -.50994522E+03 E0= -.50994522E+03  d E =-.103035E-27  mag=     1.0000
  in kB       4.83693    -1.45579     4.17079     0.82161     0.15519     6.78065
  largest force 268.3 meV/Å
point 11
DAV:  14    -0.510033202004E+03   -0.85026E-06   -0.19206E-05 10024   0.158E-02
   1 F= -.51003320E+03 E0= -.51003320E+03  d E =-.349236E-24  mag=     1.0000
  in kB       3.03622    -1.21883     1.88579     0.27434     0.45094     5.38860
  largest force 219.2 meV/Å
point 12
DAV:  17    -0.509986268364E+03   -0.71197E-06   -0.14984E-05  9208   0.109E-02
   1 F= -.50998627E+03 E0= -.50998627E+03  d E =-.599333E-35  mag=     1.0000
  in kB      -3.49312    -1.25630    -0.37087     0.25059     1.90276     7.49192
  largest force 671.2 meV/Å
point 13
DAV:  12    -0.510093620714E+03    0.22312E-05   -0.22563E-05 10640   0.226E-02
   1 F= -.51009362E+03 E0= -.51009362E+03  d E =-.108684E-14  mag=     1.0000
  in kB       0.47214    -1.78807    -0.23478     0.32564     0.56742     5.65372
  largest force 93.8 meV/Å
point 14
DAV:  23    -0.510093610392E+03   -0.12754E-05   -0.14221E-06  6272   0.617E-03
   1 F= -.51009361E+03 E0= -.51009361E+03  d E =-.543642E-28  mag=     1.0002
  in kB       0.55429    -1.66752    -0.13604     0.32171     0.56789     5.65319
  largest force 93.9 meV/Å
point 15
DAV:  13    -0.510159009357E+03   -0.13570E-05   -0.45995E-06  6648   0.152E-02
   1 F= -.51015901E+03 E0= -.51015901E+03  d E =-.323703E-18  mag=     1.0000
  in kB      -0.24360    -0.65577    -0.47944     0.19023     0.17749     4.88845
  largest force 88.0 meV/Å
point 16
DAV:  16    -0.510183344761E+03    0.11983E-05   -0.16701E-06  5888   0.842E-03
   1 F= -.51018334E+03 E0= -.51018334E+03  d E =-.105447E-31  mag=     1.0000
  in kB      -1.63067    -1.01435    -1.43058     0.00323    -0.20533     3.81777
  largest force 115.2 meV/Å
point 17
DAV:  13    -0.510192697919E+03   -0.14181E-07   -0.62657E-06  7640   0.141E-02
   1 F= -.51019270E+03 E0= -.51019270E+03  d E =-.584972E-31  mag=     1.0000
  in kB      -1.19905    -0.97744    -1.36030    -0.04546    -0.04756     3.41981
  largest force 73.0 meV/Å
point 18
DAV:  13    -0.510197023671E+03   -0.10934E-05   -0.99654E-06  8432   0.124E-02
   1 F= -.51019702E+03 E0= -.51019702E+03  d E =-.792614E-22  mag=     1.0000
  in kB      -0.64950    -0.69089    -0.63237     0.01895     0.06530     3.52846
  largest force 18.9 meV/Å
```

The last point's cell, positions and forces are:

```
  volume of cell :     1169.48
      direct lattice vectors                 reciprocal lattice vectors
     8.752778976  0.075610696  0.005946494     0.114086945  0.016159949  0.033686702
    -1.902848036 11.561756324  0.898061524    -0.000746273  0.084755395  0.020776680
    -2.946367462 -2.801477818 11.322384752    -0.000000726 -0.006731060  0.086654973

 POSITION                                       TOTAL-FORCE (eV/Angst)
 -----------------------------------------------------------------------------------
      3.18704     10.09818      5.42520         0.005884     -0.006360     -0.001472
      3.61401     -0.03016      0.62426         0.007172      0.009227      0.007031
      0.71735      5.17257      8.86033         0.006750      0.003722     -0.002600
      4.25037      5.76614      0.53025        -0.018630     -0.000470     -0.001830
      0.70233     -0.20774      9.78847        -0.001289     -0.002267     -0.003548
      0.80228      5.38874      2.32377         0.005617     -0.004527      0.016643
      6.80589      2.94567      0.39420        -0.000678     -0.012889     -0.003060
     -0.19315      6.89335      5.65469         0.003794      0.000548      0.007916
      0.73940     10.52684      4.10143        -0.003875      0.001419      0.004310
     -2.11435      8.13011      9.01123         0.000820      0.008123      0.003092
     -2.81754      9.83462      5.74270        -0.003481      0.004033      0.003059
      3.49407      7.67718      7.19478        -0.010133      0.002427      0.006311
      5.85608      5.03460      7.06951         0.000378     -0.005338      0.002903
      3.43726      2.30025      2.27597        -0.001546     -0.002598     -0.001669
     -1.98848      2.79427      9.92043         0.005173      0.002979     -0.006260
      3.47655      7.67241      3.81067        -0.001189      0.001395      0.001367
      6.03452     -0.55929      8.37796        -0.001033     -0.001119     -0.001655
      0.94404      0.01637      0.06784         0.002362      0.002268      0.003594
      4.12792      5.66165     10.21872        -0.000465      0.010519     -0.004213
      6.00365     -0.38750      1.97807         0.002387     -0.001703      0.002208
      1.52046      8.85091      0.82859         0.004347      0.005686      0.001904
      5.05749      1.20764      5.25169         0.001415     -0.004208      0.002407
      6.07429      4.78061      3.68109         0.003617     -0.001269      0.004676
      3.21755      2.39968      8.60645        -0.000088     -0.002847     -0.006022
      2.46048      4.08031      5.30033         0.006784     -0.009899     -0.006914
      0.08362      1.81381      6.70814        -0.005328      0.000142      0.000340
      2.45191     -0.81922      6.60699        -0.002436     -0.005518      0.000193
     -1.88421      8.10830      2.77939         0.000686      0.009175      0.005477
      1.43579      8.62022     10.46382         0.000411     -0.004557     -0.006502
      0.04274      1.88663      3.32025        -0.002330     -0.001577      0.002640
      1.10138      3.03471      0.39950        -0.005059      0.003576     -0.000681
      4.55635      8.80591      0.89365         0.003862     -0.004090     -0.002324
      5.85399      7.17461      5.26569         0.005009      0.002893     -0.016118
      0.58103      2.49928      9.30975        -0.001653      0.002649      0.007250
     -0.19214     -0.83438      7.24795        -0.000071     -0.010622     -0.007246
     -1.91950      5.45572      9.56377        -0.006022     -0.008438      0.002039
      6.08175      2.12885      2.93955        -0.000632      0.005415     -0.004316
      2.37515      1.34125      4.78213         0.006644      0.008294     -0.005823
      4.01270      8.34720      9.81552        -0.002754      0.000410     -0.002966
      3.21931      5.00663      7.69420        -0.009247      0.006032      0.015360
      3.39917     -0.29465      9.10113         0.003674      0.000127      0.007695
      0.77259      7.89890      3.31009        -0.005116     -0.006920     -0.000616
     -0.19713      4.35720      4.75551         0.002046      0.004740     -0.011642
      3.40650      5.02348      2.91356        -0.001531     -0.000213     -0.003653
     -1.99268     10.81899      3.26051        -0.003903     -0.002634      0.001128
      7.09027      5.81759      0.80928         0.009654      0.004266     -0.008414
 -----------------------------------------------------------------------------------
    total drift:                               -0.003244     -0.002683     -0.000969
```

The levels, in eV, are:

```
on the mesh  k = 0.3333 0.0000 0.0000  spin 1  highest filled 2.8716  lowest empty 6.1977
on the mesh  k = 0.0000 0.0000 0.0000  spin 2  highest filled 2.0137  lowest empty 3.4108
```

The gap is 3.4108 − 2.8716 = 0.5392 eV.

The table follows the longest of each kind of bond that the unstrained crystal has, which are the contacts within 1.2 times an atom's nearest distance and under 1 Å longer than the sum of the covalent radii, or else under 1.1 times that sum, counting only a cation's distances to anions. Together, the steps are:

| strain (%) | stress (GPa) | energy (meV/atom) | volume (Å³/atom) | space group | gap on the mesh (eV) | cell's moment (μB) | largest atom's moment (μB) | longest Ag–Cl (Å) | longest Ca–Cl (Å) | longest Hg–Cl (Å) | longest K–Cl (Å) | longest Na–Cl (Å) |
| --- | --- | --- | --- | --- | --- | --- | --- | --- | --- | --- | --- | --- |
| 0.00 | 0.002 | 0.00 | 25.474 | P1 | 0.547 | 1.00 | 0.36 | 2.991 | 2.987 | 3.236 | 3.451 | 3.176 |
| 5.35 | 0.493 | 2.11 | 25.524 | P1 | 0.540 | 1.00 | 0.36 | 2.976 | 3.009 | 3.234 | 3.522 | 3.117 |
| 10.69 | 0.962 | 8.35 | 25.570 | P1 | 0.540 | 1.00 | 0.35 | 2.957 | 3.118 | 3.379 | 3.578 | 3.146 |
| 15.95 | 0.353 | 7.36 | 25.424 | P1 | 0.539 | 1.00 | 0.34 | 3.602 | 4.952 | 3.428 | 3.571 | 3.978 |

In the relaxed steps the other five stresses stay within 0.019 GPa of the unstrained cell's. The first step's rise in stress over its strain is 9.2 GPa, where the elastic tensor, calculated separately, gives 9.1 for a very small one. The work of a step is the mean of stress times volume at its two ends, times its logarithmic strain, summed over the components. Up to step 2 that comes to 8.3 meV per atom, against a rise in energy of 8.4.

The highest stress is 0.96 GPa, at step 2, so the peak lies at a strain between 5.3 and 15.9%. If the curve bends downwards, no step rises by more than the one before it, so the peak is at most 2 × 0.962 − 0.493 = 1.43 GPa. The strength is then 0.96 to 1.43 GPa. At step 3 the bond that has stretched most in proportion, which need not be the longest, is Ca–Cl, from 2.88 Å at rest to 4.95. By the last relaxed step a new bond has formed, Ca–Cl, from 4.67 Å at rest to 2.80, so the structure is rearranging and not only stretching. A contact that was no bond at rest counts as a new one once it comes from beyond 1.25 to within 1.15 times its atom's nearest distance at rest, or from beyond 1.5 to within 1.2, if it is then under 1 Å longer than the sum of the covalent radii.

### All the loads

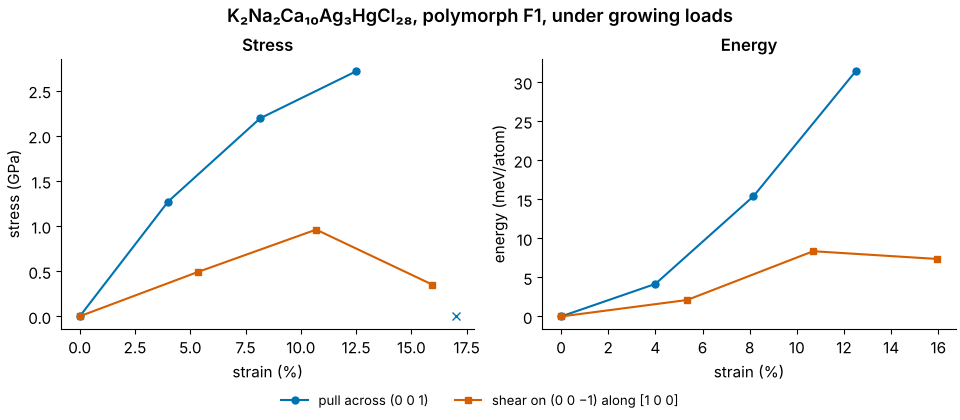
The stress (left) and the energy (right) of polymorph F1 along each load, with the other strains and the atoms relaxed at every step. A curve's peak, which lies near its highest point, is its ideal strength. A curve that ends without a peak gives only a lower bound on its strength. A cross at zero stress marks the strain of a further step, which isn't drawn since its atoms didn't settle.

In the pull across (0 0 1), the atoms were still moving when the last step stopped, with a force of 77 meV/Å. By then one K–Cl contact had come from 4.10 Å at rest to a bond's 3.33, so the structure may have been changing into another. These strengths are for a perfect crystal at 0 K, with its symmetry kept, and along these loads alone. The weakest direction may be another, and vibrations and flaws would lower them all. Their ranges come from the steps' size alone, and leave out the k-mesh and the functional's error.
